# Simulated properties of Mn2NiHgO6, polymorph F1

The nominal charges in Mn2NiHgO6 are Mn +4, Ni +2, Hg +2 and O -2. A structure search gave the polymorphs and their orderings their names. “The learned potential” is the interatomic potential of that search. Our DFT code, like VASP, is a plane-wave DFT code. r²SCAN+EpsX is a hybrid whose share of exact exchange is set by the crystal's calculated ε∞. These logs supplement a report on the compound, whose other calculations supply the inputs that aren't derived here.

F1-1, one ordering of polymorph F1, as relaxed in r²SCAN+rVV10 with no U, in fractional coordinates:
P-1; a 4.951, b 5.906, c 8.188, α 74.5, β 80.6, γ 73.6
Mn 2i 0.505 0.181 0.343
Mn 2i 0.987 0.358 0.170
Ni 1g 0.000 0.500 0.500
Ni 1b 0.000 0.000 0.500
Hg 2i 0.342 0.817 0.108
O 2i 0.227 0.476 0.274
O 2i 0.715 0.855 0.441
O 2i 0.766 0.337 0.391
O 2i 0.817 0.659 0.045
O 2i 0.763 0.946 0.725
O 2i 0.267 0.802 0.861
Mn has 6 O at 1.84–1.95 Å; Ni has 6 O at 2.02–2.15 Å; Hg has 4 O at 2.12–2.30 Å.
By those neighbours, the Mn polyhedra share edges with one another and form sheets; the Ni polyhedra share edges with one another and form chains; no two Hg share an anion. All the bonds between cations and anions together form a three-dimensional network.

A calculation below may use another cell or other axes, or relax the structure again.

## Magnetism of Mn2NiHgO6, polymorph F1

These runs look for the magnetic ground state. They fix a Hubbard U, try several fillings of the open shells, and go on to compare spin orders where there are any to compare.

Starting structure, polymorph F1 (state F1-1), as r²SCAN+rVV10 relaxed it
atoms  volume (Å³ an atom)
20     11.020

Our DFT code, linear response in r²SCAN+U, polymorph F1, in a first state, with U in = Mn 4.0 eV, Ni 4.0 eV, cell repeated 2×2×1
Crystal: 80 atoms, lattice volume = 881.564 Å³
Mn (atom 12 and its equivalents): n₀ = 4.9243, χ₀ = -0.2980 eV⁻¹, χ = -0.1095 eV⁻¹, U = 5.779 eV
Mn (atom 13 and its equivalents): n₀ = 4.9279, χ₀ = -0.3002 eV⁻¹, χ = -0.1103 eV⁻¹, U = 5.731 eV
Ni (atom 16 and its equivalents): n₀ = 8.1859, χ₀ = -0.0647 eV⁻¹, χ = -0.0483 eV⁻¹, U = 5.212 eV
Ni (atom 17 and its equivalents): n₀ = 8.2537, χ₀ = -0.0744 eV⁻¹, χ = -0.0537 eV⁻¹, U = 5.176 eV

Our DFT code, linear response in r²SCAN+U, polymorph F1, in the lowest state of the search below, with U in = Mn 5.75 eV, Ni 5.19 eV, cell repeated 2×2×1
Crystal: 80 atoms, lattice volume = 881.564 Å³
Mn (atom 12 and its equivalents): n₀ = 4.9005, χ₀ = -0.2646 eV⁻¹, χ = -0.1032 eV⁻¹, U = 5.910 eV
Mn (atom 13 and its equivalents): n₀ = 4.9021, χ₀ = -0.2671 eV⁻¹, χ = -0.1042 eV⁻¹, U = 5.854 eV
Ni (atom 16 and its equivalents): n₀ = 8.1661, χ₀ = -0.0557 eV⁻¹, χ = -0.0432 eV⁻¹, U = 5.185 eV
Ni (atom 17 and its equivalents): n₀ = 8.2319, χ₀ = -0.0640 eV⁻¹, χ = -0.0483 eV⁻¹, U = 5.077 eV

U by element, polymorph F1. The U used comes from the state before the last search, as the mean over that element's sites, and the last column is how far it moves when recalculated in that search's lowest state
element  U used (eV)  from             change (eV)
Mn       5.75         linear response  0.13
Ni       5.19         linear response  -0.06

Occupation-matrix control in r²SCAN+U, polymorph F1, Mn with 3 electrons: 12 of 12 starts converged, and the lowest 10 end within 1 meV an ion of each other
above lowest (eV an ion)  gap (eV)  moments (μB)
0.0000                    1.09      O |m| 0.09 to 0.17 Mn |m| 2.95 to 3.00 Ni +1.72,+1.71

Occupation-matrix control in r²SCAN+U, polymorph F1, Ni with 8 electrons: 12 of 12 starts converged (the shell has 10 high-spin fillings), and the lowest 10 are listed
start                               above lowest (eV an ion)  gap (eV)  moments (μB)
↑ z2 xz yz x2-y2 xy, ↓ xz x2-y2 xy  0.0000                    1.09      O |m| 0.09 to 0.17 Mn |m| 2.95 to 3.00 Ni +1.72,+1.71
↑ z2 xz yz x2-y2 xy, ↓ z2 xz yz     0.0000                    1.09      O |m| 0.09 to 0.17 Mn |m| 2.95 to 3.00 Ni +1.72,+1.71
↑ z2 xz yz x2-y2 xy, ↓ z2 yz x2-y2  0.0000                    1.09      O |m| 0.09 to 0.17 Mn |m| 2.95 to 3.00 Ni +1.72,+1.71
↑ z2 xz yz x2-y2 xy, ↓ xz yz xy     0.0001                    1.09      O |m| 0.09 to 0.17 Mn |m| 2.95 to 3.00 Ni +1.72,+1.71
↑ xz yz x2-y2 xy, ↓ xz yz x2-y2 xy  0.5105                    1.27      O |m| 0.14 to 0.20 Mn |m| 2.94 to 2.98 Ni -0.05,-1.70
↑ z2 xz yz xy, ↓ z2 xz yz xy        0.5186                    1.11      O |m| 0.14 to 0.19 Mn |m| 2.93 to 2.98 Ni -0.00,-1.70
↑ z2 xz yz x2-y2 xy, ↓ xz yz x2-y2  0.9024                    0.94      O |m| 0.09 to 0.18 Mn |m| 2.94 to 2.99 Ni +1.73,+1.75
↑ z2 xz yz x2-y2 xy, ↓ z2 xz xy     0.9718                    1.00      O |m| 0.11 to 0.18 Mn |m| 2.95 to 2.99 Ni +1.75,+1.74
↑ z2 xz yz x2-y2 xy, ↓ yz x2-y2 xy  1.0412                    0.71      O |m| 0.10 to 0.17 Mn |m| 2.94 to 2.99 Ni +1.75,+1.75
↑ z2 xz yz x2-y2 xy, ↓ z2 yz xy     1.0412                    0.72      O |m| 0.10 to 0.17 Mn |m| 2.94 to 2.99 Ni +1.75,+1.75

U-ramping in r²SCAN+U, polymorph F1
share of U  E (eV)        gap (eV)
0           -61784.03683  1.218
0.1         -61782.31237  1.244
0.2         -61780.6221   1.264
0.4         -61777.34196  1.279
0.6         -61774.19712  1.255
0.8         -61771.19557  1.191
1           -61768.35077  1.096

The routes to the ground state at that U, polymorph F1. Each is named for its start, which the run is free to leave. The fillings tried have the nominal charge's count of electrons, or one within an electron of it. Where none of them beat the state that the search began with, an element's lowest filling is that state's
route                          E (eV)        gap (eV)  moments (μB)
lowest of all                  -61768.35078  1.095     O |m| 0.09 to 0.17 Mn +3.00,+2.95,+2.95,+3.00 Ni +1.72,+1.71
each element's lowest filling  -61768.35077  1.095     O |m| 0.09 to 0.17 Mn +3.00,+2.95,+2.95,+3.00 Ni +1.72,+1.71
Our code's search              -61768.35078  1.094     O |m| 0.09 to 0.17 Mn +3.00,+2.95,+2.95,+3.00 Ni +1.72,+1.71
U-ramping                      -61768.35077  1.096     O |m| 0.09 to 0.17 Mn +3.00,+2.94,+2.94,+3.00 Ni +1.72,+1.71

The state that goes on, after relaxation of the cell and atoms in r²SCAN+U+D4, polymorph F1
state      atoms  volume (Å³ an atom)  space group  E (eV)        gap (eV)  moments (μB)
filling 1  20     11.515               P-1          -61770.60774  0.687     O |m| 0.16 to 0.27 Mn +3.23,+3.17,+3.17,+3.23 Ni +1.72,+1.72

The primitive cell to which the supercells and wavevectors below refer, and its spins, polymorph F1
a =   5.0785   0.0159   0.0146  (Å; length 5.079)
b =   1.7244   5.6443  -0.0258  (Å; length 5.902)
c =   1.4154   1.8087   8.0365  (Å; length 8.358)
element  fractional position   moment (μB)
Mn       0.5048 0.1794 0.3419  +3.23
Mn       0.9895 0.3573 0.1709  +3.17
Mn       0.0115 0.6436 0.8284  +3.17
Mn       0.4961 0.8215 0.6575  +3.23
Ni       0.0004 0.5005 0.4997  +1.72
Ni       0.0004 0.0005 0.4997  +1.72

Collinear spin orders in r²SCAN+U, polymorph F1: the lowest 14 of 51, each against parallel spins in its own supercell (rows of the matrix on the primitive cell)
supercell    spins         above parallel (meV a primitive cell)  gap (eV)
100/010/001  uuuuud        -15.224                                0.71
101/011/002  uuuuuuuuuuud  -8.313                                 0.72
101/010/002  uuuuuuuuuuud  -7.945                                 0.61
100/011/002  uuuuuuuuuuud  -7.815                                 0.76
100/011/002  uudduudduudd  113.767                                1.14
100/010/002  uuuuuudddddd  116.967                                0.62
200/010/001  uudduudduudd  139.179                                1.05
100/011/002  uudduddduudu  140.996                                1.00
200/010/001  uudduddduudu  159.979                                1.03
200/010/001  ududuudududd  170.963                                0.83
100/010/001  udduud        181.172                                0.81
101/010/002  uudduudduudd  192.308                                1.01
101/010/002  udududdududu  201.181                                1.01
100/011/002  uuduududuudu  213.913                                0.73

The order that is called the lowest from here on, polymorph F1
uuuuud in 100/010/001

Heisenberg fit, E = −Σ J s·s′ over pairs of unit spins within 7.0 Å, polymorph F1: 51 orders, rms energy 282.300 meV, rms miss of an order that is left out 23.633 meV
pair   distance (Å)  pairs a cell  J (meV)         error (meV)
Mn–Mn  2.94–2.98     6             19.069          0.824
Mn–Mn  5.05–5.24     15            2.341           0.375
Mn–Mn  5.33–5.33     2             0.972           1.232
Mn–Mn  5.63–5.77     5             1.100           0.896
Mn–Mn  5.90–6.05     9             0.598           0.551
Mn–Mn  6.17–6.17     1             not determined
Mn–Mn  6.40–6.59     8             -0.175          0.451
Mn–Mn  6.64–6.69     4             not determined
Mn–Mn  6.93–6.93     1             not determined
Mn–Ni  2.84–3.02     8             -1.806          0.786
Mn–Ni  3.09–3.09     2             3.415           1.585
Mn–Ni  4.08–4.11     4             27.139          0.898
Mn–Ni  5.10–5.23     10            0.387           0.760
Mn–Ni  5.45–5.45     2             0.883           1.226
Mn–Ni  5.82–5.98     6             1.621           0.590
Mn–Ni  6.03–6.04     2             not determined
Mn–Ni  6.46–6.58     10            -0.246          0.446
Mn–Ni  6.98–6.98     2             not determined
Ni–Ni  2.95–2.95     2             -0.757          1.549
Ni–Ni  5.06–5.08     4             -0.551          1.065
Ni–Ni  5.90–5.90     2             not determined
Ni–Ni  6.55–6.58     4             not determined

Our DFT code, HSE06, polymorph F1, the lowest order, run in supercell 101/011/002
Crystal: 40 atoms, lattice volume = 460.611 Å³
Magnetization: 24.0000 μB (220.0000 up, 196.0000 down)
Absolute magnetization: 35.3244 μB (∫|ρ↑−ρ↓|, with the PAW one-centre terms)
E sigma→0 (E₀):  -123406.558258 eV

Our DFT code, HSE06, polymorph F1, a rival (uuuuuuuuuuud in 101/011/002), run in supercell 101/011/002
Crystal: 40 atoms, lattice volume = 460.611 Å³
Magnetization: 28.0000 μB (222.0000 up, 194.0000 down)
Absolute magnetization: 35.3563 μB (∫|ρ↑−ρ↓|, with the PAW one-centre terms)
E sigma→0 (E₀):  -123406.523171 eV

That rival above the lowest order, polymorph F1. It is the closest among the orders that fit one supercell with the lowest, kept their moments before the hybrid and differ from it in the fitted pairs' alignments. The hybrid's difference is rounded to a hundredth of a meV
functional  meV a primitive cell
r²SCAN+U    6.910
HSE06       17.540

Classical Monte Carlo on the fitted couplings, without anisotropy, polymorph F1. Those that aren't determined keep the damped fit's own values. The order parameter m is the root of the spins' share in their strongest wavevector, and the other columns are the largest cell's. χ is from the net moment's mean square with nothing subtracted, so in a cell with a net moment it grows with the cell
T (K)  m, 576 spins  m, 1152 spins  m, 3600 spins  C (k_B a spin)  χ (μB/T a spin)  net moment / saturation  wavevector
93     0.812         0.809          0.805          0.86            38               0.774                    0 0 0
124    0.773         0.770          0.765          0.77            26               0.738                    0 0 0
153    0.732         0.729          0.722          1.25            18.8             0.698                    0 0 0
203    0.654         0.646          0.636          1.14            11               0.615                    0 0 0
269    0.493         0.486          0.461          1.63            4.33             0.444                    0 0 0
332    0.255         0.193          0.127          0.76            0.143            0.082                    0 0 0.167
441    0.195         0.146          0.088          0.28            0.0183           0.034                    0.1 0 0.833
586    0.186         0.136          0.081          0.16            0.00764          0.025                    0.1 0 0.167
724    0.183         0.134          0.079          0.09            0.00556          0.024                    0 0.1 0.667

Peaks in that Monte Carlo, polymorph F1
spins  peak of m's variance (K)  maximum of smoothed C (K)  its height (k_B a spin)
576    305.38                    289                        1.50
1152   303.84                    289                        1.58
3600   307.13                    289                        1.73
peak of m's variance for 8 sets of couplings drawn from the fit's errors, each cooled through half as many temperatures, 576 spins (K): 307.8, 299.32, 301.84, 317.78, 284.37, 305.82, 294.0, 316.56
their standard deviation (K): 11.18
m at the lowest temperature (2 K), from the smallest cell to the largest: 0.974, 0.974, 0.975
the largest cell's strongest wavevector at the 55 temperatures below the peak: 0 0 0 at 55
its highest m there: 0.975

The lowest order after its own relaxation in r²SCAN+U+D4, polymorph F1
state         atoms  volume (Å³ an atom)  space group  E (eV)       gap (eV)  moments (μB)
lowest order  20     11.514               P-1          -61770.6256  0.836     O |m| 0.20 to 0.26 Mn +3.23,+3.15,+3.15,+3.23 Ni +1.72,-1.72



Our DFT code, the lowest of the runs with spin–orbit coupling, polymorph F1. Fully relativistic potentials give this energy a zero of its own.
r²SCAN+U gives a shell that isn't half full too little orbital moment, in an f shell by several times, so its orbital and total moments here are unreliable
Magnetization: |M| = 11.9994 μB,  M = (+2.7347, +11.2055, -3.3083) μB
E sigma→0 (E₀):  -61711.082530 eV
--- Hubbard shell moments (per corrected site; Tr N in electrons; μ in μ_B) ---
  shell 0 (Mn): Tr N=4.8989  μ_S=(+0.8438, +3.4571, -1.0200)  μ_L=(-0.0035, -0.0131, +0.0033)  μ=(+0.8403, +3.4440, -1.0166)
  shell 1 (Mn): Tr N=4.8990  μ_S=(+0.8228, +3.3750, -0.9957)  μ_L=(-0.0024, -0.0145, +0.0048)  μ=(+0.8203, +3.3606, -0.9909)
  shell 2 (Mn): Tr N=4.8990  μ_S=(+0.8228, +3.3751, -0.9957)  μ_L=(-0.0024, -0.0145, +0.0048)  μ=(+0.8204, +3.3606, -0.9909)
  shell 3 (Mn): Tr N=4.8989  μ_S=(+0.8438, +3.4571, -1.0200)  μ_L=(-0.0035, -0.0131, +0.0033)  μ=(+0.8403, +3.4440, -1.0166)
  shell 4 (Ni): Tr N=8.1580  μ_S=(+0.4007, +1.6428, -0.4844)  μ_L=(+0.0215, +0.0828, -0.0276)  μ=(+0.4222, +1.7256, -0.5120)
  (the other shells' lines are left out)

Our DFT code, high-frequency dielectric tensor by linear response in HSE06, polymorph F1, and the hybrid's share of exact exchange
  6.899    0.051    0.076
  0.051    5.520   -0.756
  0.076   -0.756    6.676
3 / trace = 3 / 19.096 = 0.157
Our DFT code warned that the k-mesh looks too coarse for this response.

On the structure relaxed in r2SCAN+EpsX+D4, polymorph F1 (20 atoms, P-1, 10.955 Å³ an atom). The gaps are between the points of a coarse k-mesh, and so are upper limits
method and order                E (eV)        gap (eV)  net moment (μB)  moments (μB)
r2SCAN+EpsX+D4, lowest order    -61772.12683  2.761     12.0             Mn +2.62,+2.55,+2.55,+2.62 Ni +1.72,-1.66
r2SCAN+EpsX+D4, parallel spins  -61772.09396  2.74      16.0             Mn +2.61,+2.56,+2.56,+2.61 Ni +1.71,+1.70
HSE06+D4, lowest order          -61708.07614  2.574     12.0             Mn +2.62,+2.56,+2.56,+2.62 Ni +1.71,-1.65

The lowest order's own cell after that relaxation, and its moments over 0.3 μB, polymorph F1
a =   4.9433  -0.0089   0.0042  (Å; length 4.943)
b =   1.6508   5.6689   0.0051  (Å; length 5.904)
c =   1.3529   1.8603   7.8167  (Å; length 8.148)
element  fractional position   moment (μB)
Mn       0.5036 0.1801 0.3418  +2.62
Mn       0.9882 0.3554 0.1689  +2.55
Mn       0.0128 0.6455 0.8305  +2.55
Mn       0.4974 0.8208 0.6575  +2.62
Ni       0.0005 0.5004 0.4997  +1.72
Ni       0.0005 0.0004 0.4997  -1.66

### Limits

An order is the lowest only among the collinear ones that were tried, and on the one state of the open shells that they started from. Any temperature is for classical spins with fitted couplings. For an open f shell that isn't half filled, those leave out the shell's large anisotropy, and the temperature is no prediction.

## Charges and bonding of Mn2NiHgO6 in polymorph F1

Values are for ordering F1-1 (P-1) alone. It stands for 100% of this polymorph's weight at 300 K, which includes any orderings that have no DFT of their own.

Bader's analysis divides space at the surfaces across which the electron density has no gradient, so that each nucleus has a basin. The basins were found in the density of all electrons, rebuilt from the projector-augmented waves, with the weights of Yu and Trinkle in critic2. The smooth valence density was then added up in them, since a grid can't resolve the cusps at the nuclei.

The cell has 20 atoms, and these vectors in Å, which fix the axes x, y and z and all fractional coordinates: a₁ = (4.9515, -0.0003, -0.0047); a₂ = (1.6631, 5.6666, 0.0102); a₃ = (1.3440, 1.8727, 7.8573). The density is that of r²SCAN+rVV10 in VASP at 600 eV, on a 5×4×3 mesh of k-points, and is tabulated on a grid of 90×100×144 points. A Hubbard U − J of 1.8 eV on the d shell of Mn and 3.2 eV on the d shell of Ni is added, as calculated in VASP for this composition, chosen within the range tried to match HSE06's moment, and the structure is kept as it was relaxed, without a U and with the relaxation's own spins. The spins are in the lowest collinear order that was found for a cell of 20 atoms, with opposed sublattices.

```
       N       E                     dE             d eps       ncg     rms          rms(c)
DAV:   1     0.651872478656E+04    0.65187E+04   -0.10131E+05 24592   0.403E+03
DAV:   2     0.146932317543E+04   -0.50494E+04   -0.46759E+04 23448   0.161E+03
DAV:   3    -0.131818630810E+02   -0.14825E+04   -0.14003E+04 30256   0.984E+02
DAV:   4    -0.294164952650E+03   -0.28098E+03   -0.24442E+03 31384   0.488E+02
DAV:   5    -0.374713629255E+03   -0.80549E+02   -0.71460E+02 31728   0.342E+02
DAV:   6    -0.397190825410E+03   -0.22477E+02   -0.21211E+02 31712   0.204E+02    0.769E+01
DAV:   7    -0.280615041477E+03    0.11658E+03   -0.29576E+02 29352   0.326E+02    0.496E+01
DAV:   8    -0.275947423718E+03    0.46676E+01   -0.56424E+01 29160   0.248E+02    0.370E+01
DAV:   9    -0.276712529645E+03   -0.76511E+00   -0.24043E+01 31048   0.115E+02    0.256E+01
DAV:  10    -0.278686580334E+03   -0.19741E+01   -0.47675E+00 31320   0.544E+01    0.204E+01
DAV:  11    -0.279356295508E+03   -0.66972E+00   -0.37186E+00 29256   0.573E+01    0.882E+00
DAV:  12    -0.279885306968E+03   -0.52901E+00   -0.17797E+00 30984   0.367E+01    0.486E+00
DAV:  13    -0.279893906023E+03   -0.85991E-02   -0.30397E-01 31456   0.113E+01    0.175E+00
DAV:  14    -0.279863456594E+03    0.30449E-01   -0.75089E-02 29648   0.102E+01    0.136E+00
DAV:  15    -0.279867088075E+03   -0.36315E-02   -0.56317E-02 31312   0.501E+00    0.540E-01
DAV:  16    -0.279865891420E+03    0.11967E-02   -0.15435E-02 30296   0.276E+00    0.482E-01
DAV:  17    -0.279866263110E+03   -0.37169E-03   -0.44784E-03 30328   0.342E+00    0.128E-01
DAV:  18    -0.279866474449E+03   -0.21134E-03   -0.20227E-03 30888   0.772E-01    0.109E-01
DAV:  19    -0.279866595501E+03   -0.12105E-03   -0.31032E-04 28360   0.489E-01    0.896E-02
DAV:  20    -0.279866730673E+03   -0.13517E-03   -0.20787E-04 27200   0.436E-01    0.426E-02
DAV:  21    -0.279866815219E+03   -0.84546E-04   -0.71494E-05 19552   0.330E-01    0.270E-02
DAV:  22    -0.279866847005E+03   -0.31785E-04   -0.28390E-05 15840   0.153E-01    0.241E-02
DAV:  23    -0.279866882896E+03   -0.35891E-04   -0.17681E-05 14320   0.158E-01    0.197E-02
DAV:  24    -0.279866928522E+03   -0.45626E-04   -0.37710E-05 14848   0.261E-01    0.130E-02
DAV:  25    -0.279866953783E+03   -0.25261E-04   -0.25317E-05 15176   0.228E-01    0.112E-02
DAV:  26    -0.279866962462E+03   -0.86790E-05   -0.24753E-05 14824   0.221E-01    0.961E-03
DAV:  27    -0.279866966599E+03   -0.41377E-05   -0.40123E-05 14152   0.106E-01
   1 F= -.27986697E+03 E0= -.27986697E+03  d E =-.237799E-25  mag=    12.0000
```

This is critic2's table, with the atoms in order of atomic number. Volumes are in bohr³, each of 0.14818 Å³. The last column has the valence electrons in each basin, and the columns cp, ncp and mult, which label the sites, aren't used. Nor are Pop and Lap, the sums of the whole density and its Laplacian, which the cusps spoil.

```
* Integrated atomic properties
# Integrable properties 1 to 4
# Id   cp   ncp   Name  Z   mult     Volume            Pop             Lap          electrons
  1    1    1      O    8   --   7.54087733E+01  9.06539413E+00  3.71596054E-02  7.09062528E+00
  2    2    2      O    8   --   8.09095897E+01  9.10387131E+00 -1.87104417E+00  7.12796201E+00
  3    3    1      O    8   --   7.54087703E+01  9.06539423E+00  3.71579834E-02  7.09062530E+00
  4    4    3      O    8   --   8.28482367E+01  9.14532434E+00  3.55081318E-01  7.13334473E+00
  5    5    3      O    8   --   8.28482287E+01  9.14532462E+00  3.55203580E-01  7.13334449E+00
  6    6    4      O    8   --   8.16868049E+01  9.01654770E+00 -1.38349160E-02  7.03271064E+00
  7    7    5      O    8   --   6.97316669E+01  9.04443092E+00 -7.08429268E-01  7.06861463E+00
  8    8    4      O    8   --   8.16868104E+01  9.01654783E+00 -1.38367990E-02  7.03271034E+00
  9    9    5      O    8   --   6.97316624E+01  9.04443092E+00 -7.08430200E-01  7.06861423E+00
  10   10   6      O    8   --   7.93442013E+01  9.07103630E+00  1.18858279E-01  7.03437925E+00
  11   11   6      O    8   --   7.93442015E+01  9.07103654E+00  1.18859421E-01  7.03437938E+00
  12   12   2      O    8   --   8.09095897E+01  9.10387155E+00 -1.87101270E+00  7.12796195E+00
  13   13   7      Mn   25  --   4.49950800E+01  2.22787164E+01  1.68490265E-01  1.30035254E+01
  14   14   8      Mn   25  --   4.50979391E+01  2.26193559E+01 -5.37508473E-01  1.30064829E+01
  15   15   8      Mn   25  --   4.50979349E+01  2.26193557E+01 -5.37507915E-01  1.30064826E+01
  16   16   7      Mn   25  --   4.49950813E+01  2.22787165E+01  1.68489921E-01  1.30035254E+01
  17   17   9      Ni   28  --   6.23208166E+01  4.70036785E+01 -1.35410913E+00  1.65980363E+01
  18   18   10     Ni   28  --   5.49618803E+01  4.70975886E+01  4.76644487E+00  1.66913899E+01
  19   19   11     Hg   80  --   1.24972348E+02  7.47367287E+01  7.44978940E-01  1.88576413E+01
  20   20   11     Hg   80  --   1.24972334E+02  7.47367289E+01  7.44989383E-01  1.88576410E+01
------------------------------------------------------------------------------------------------
  Sum                            1.48727195E+03  4.42264080E+02 -7.84505794E-12  2.07999997E+02
```

critic2 took 3.5 s, reading the grids included, with 16 threads (AMD EPYC).

The basins hold 208.000 of the cell's 208 valence electrons, and fill 220.39 of its 220.39 Å³. An atom's charge is the valence count that the calculation gives it, less the electrons N in its basin. Its radius is that of a sphere of the basin's volume.

The moments are sums of VASP's spin density in soft-edged spheres round the atoms, as large as can be without overlapping (radii Mn 0.83 Å, Ni 0.92 Å). They miss the spin between the spheres, so they can lie below VASP's projected moments.

| Site | Atoms | Fractional position | Valence | N | Charge (e) | Volume (Å³) | Radius (Å) | Moment in a sphere (μB) |
| --- | --- | --- | --- | --- | --- | --- | --- | --- |
| Mn1 | 2 | 0.505 0.181 0.343 | 15 | 13.004 | +1.996 | 6.67 | 1.17 | +2.63, +2.63 |
| Mn2 | 2 | 0.987 0.358 0.170 | 15 | 13.007 | +1.993 | 6.68 | 1.17 | +2.57, +2.57 |
| Ni1 | 1 | 0.000 0.500 0.500 | 18 | 16.598 | +1.402 | 9.24 | 1.30 | +1.72 |
| Ni2 | 1 | 0.000 0.000 0.500 | 18 | 16.691 | +1.309 | 8.14 | 1.25 | -1.67 |
| Hg | 2 | 0.342 0.817 0.108 | 20 | 18.858 | +1.142 | 18.52 | 1.64 | 0.00, 0.00 |
| O1 | 2 | 0.227 0.476 0.274 | 6 | 7.091 | -1.091 | 11.17 | 1.39 | 0.00, 0.00 |
| O2 | 2 | 0.715 0.855 0.441 | 6 | 7.128 | -1.128 | 11.99 | 1.42 | -0.03, -0.03 |
| O3 | 2 | 0.766 0.337 0.391 | 6 | 7.133 | -1.133 | 12.28 | 1.43 | -0.03, -0.03 |
| O4 | 2 | 0.817 0.659 0.045 | 6 | 7.033 | -1.033 | 12.10 | 1.42 | +0.01, +0.01 |
| O5 | 2 | 0.763 0.946 0.725 | 6 | 7.069 | -1.069 | 10.33 | 1.35 | -0.06, -0.06 |
| O6 | 2 | 0.267 0.802 0.861 | 6 | 7.034 | -1.034 | 11.76 | 1.41 | +0.01, +0.01 |

For an error bar the charges were found again in r²SCAN+U with lighter settings: 500 eV, a 2×2×2 mesh, a grid of 72×90×120 points and no rVV10.

```
* Integrated atomic properties
# Integrable properties 1 to 4
# Id   cp   ncp   Name  Z   mult     Volume            Pop             Lap          electrons
  1    1    1      O    8   --   7.54616125E+01  9.09703443E+00  4.09301863E-02  7.09074854E+00
  2    2    2      O    8   --   8.10795094E+01  9.12268863E+00 -5.56075614E+00  7.12728401E+00
  3    3    1      O    8   --   7.54616125E+01  9.09703443E+00  4.09301864E-02  7.09074854E+00
  4    4    3      O    8   --   8.27675308E+01  9.14359415E+00  7.80790166E+00  7.13149263E+00
  5    5    3      O    8   --   8.27675308E+01  9.14359415E+00  7.80790166E+00  7.13149263E+00
  6    6    4      O    8   --   8.17446644E+01  9.00505913E+00 -3.26181270E-03  7.02925773E+00
  7    7    5      O    8   --   6.96717870E+01  9.20047127E+00  8.12774905E-02  7.06841197E+00
  8    8    4      O    8   --   8.17446644E+01  9.00505913E+00 -3.26181273E-03  7.02925773E+00
  9    9    5      O    8   --   6.96717870E+01  9.20047127E+00  8.12774901E-02  7.06841197E+00
  10   10   6      O    8   --   7.90588190E+01  9.01303234E+00 -2.23723124E+00  7.03005626E+00
  11   11   6      O    8   --   7.90588190E+01  9.01303234E+00 -2.23723124E+00  7.03005626E+00
  12   12   2      O    8   --   8.10795094E+01  9.12268863E+00 -5.56075614E+00  7.12728401E+00
  13   13   7      Mn   25  --   4.49403280E+01  2.20625123E+01 -9.65826791E-02  1.30098811E+01
  14   14   8      Mn   25  --   4.52349442E+01  2.23251381E+01  3.05309735E-01  1.30159064E+01
  15   15   8      Mn   25  --   4.52349442E+01  2.23251381E+01  3.05309735E-01  1.30159064E+01
  16   16   7      Mn   25  --   4.49403280E+01  2.20625123E+01 -9.65826791E-02  1.30098811E+01
  17   17   9      Ni   28  --   6.24241580E+01  6.15878993E+01 -1.02335090E+01  1.65982207E+01
  18   18   10     Ni   28  --   5.49027489E+01  6.16820316E+01  5.49372176E+00  1.66912879E+01
  19   19   11     Hg   80  --   1.25013326E+02  7.46103541E+01  2.03230644E+00  1.88522114E+01
  20   20   11     Hg   80  --   1.25013326E+02  7.46103541E+01  2.03230644E+00  1.88522114E+01
------------------------------------------------------------------------------------------------
  Sum                            1.48727195E+03  4.70429700E+02 -3.38484796E-11  2.08000009E+02
```

critic2 took 4.7 s, reading the grids included, with 16 threads (AMD EPYC).

Then they were found with those settings in the hybrid HSE06, with no U.

```
       N       E                     dE             d eps       ncg     rms          rms(c)
DAV:   1    -0.178602526225E+03   -0.17860E+03   -0.27993E+00  6840   0.300E+01    0.224E+00
DAV:   2    -0.178599280904E+03    0.32453E-02   -0.41400E-01  7272   0.124E+01    0.149E+00
DAV:   3    -0.178603632738E+03   -0.43518E-02   -0.10708E-01  6434   0.671E+00    0.120E+00
DAV:   4    -0.178604223091E+03   -0.59035E-03   -0.63233E-02  6968   0.340E+00    0.960E-01
DAV:   5    -0.178602706891E+03    0.15162E-02   -0.12875E-02  4888   0.211E+00    0.725E-01
DAV:   6    -0.178603416078E+03   -0.70919E-03   -0.14270E-02  5856   0.129E+00    0.568E-01
DAV:   7    -0.178603268007E+03    0.14807E-03   -0.21357E-03  3416   0.116E+00    0.424E-01
DAV:   8    -0.178603154690E+03    0.11332E-03   -0.98743E-04  2798   0.599E-01    0.318E-01
DAV:   9    -0.178603068353E+03    0.86337E-04   -0.52982E-04  2512   0.592E-01    0.238E-01
DAV:  10    -0.178603029441E+03    0.38913E-04   -0.44779E-04  2436   0.465E-01    0.178E-01
DAV:  11    -0.178603024430E+03    0.50105E-05   -0.39637E-04  2338   0.529E-01    0.133E-01
DAV:  12    -0.178603038321E+03   -0.13891E-04   -0.35841E-04  2230   0.432E-01    0.998E-02
DAV:  13    -0.178603061626E+03   -0.23305E-04   -0.33064E-04  2184   0.491E-01    0.748E-02
DAV:  14    -0.178603088045E+03   -0.26419E-04   -0.29457E-04  2128   0.407E-01
   1 F= -.17860309E+03 E0= -.17860309E+03  d E =-.960896E-18  mag=    12.0000
```

```
* Integrated atomic properties
# Integrable properties 1 to 4
# Id   cp   ncp   Name  Z   mult     Volume            Pop             Lap          electrons
  1    1    1      O    8   --   7.55946202E+01  9.11001413E+00  6.60130727E-02  7.10350362E+00
  2    2    2      O    8   --   8.10601647E+01  9.12805810E+00 -5.63329973E+00  7.13253904E+00
  3    3    1      O    8   --   7.55946917E+01  9.11001508E+00  6.60141101E-02  7.10350481E+00
  4    4    3      O    8   --   8.27521978E+01  9.14886964E+00  7.32491321E+00  7.13670799E+00
  5    5    3      O    8   --   8.27522597E+01  9.14887092E+00  7.32530907E+00  7.13670849E+00
  6    6    4      O    8   --   8.21112306E+01  9.02182164E+00  1.40866604E-01  7.04587729E+00
  7    7    5      O    8   --   6.97980275E+01  9.21401490E+00  7.09600373E-02  7.08176218E+00
  8    8    4      O    8   --   8.21112525E+01  9.02182258E+00  1.40889239E-01  7.04587804E+00
  9    9    5      O    8   --   6.97980393E+01  9.21401518E+00  7.09943598E-02  7.08176236E+00
  10   10   6      O    8   --   7.93521217E+01  9.02860752E+00 -2.36093258E+00  7.04543844E+00
  11   11   6      O    8   --   7.93521611E+01  9.02860838E+00 -2.36093956E+00  7.04543888E+00
  12   12   2      O    8   --   8.10602186E+01  9.12805828E+00 -5.63332356E+00  7.13253938E+00
  13   13   7      Mn   25  --   4.49871283E+01  2.20407021E+01 -7.95068554E-02  1.29881025E+01
  14   14   8      Mn   25  --   4.52949053E+01  2.23051428E+01  2.38232685E-01  1.29959842E+01
  15   15   8      Mn   25  --   4.52948897E+01  2.23051425E+01  2.38235330E-01  1.29959837E+01
  16   16   7      Mn   25  --   4.49871457E+01  2.20407044E+01 -7.95080870E-02  1.29881027E+01
  17   17   9      Ni   28  --   6.27436287E+01  6.15965269E+01 -9.17997953E+00  1.66070104E+01
  18   18   10     Ni   28  --   5.51850466E+01  6.16942095E+01  5.43876012E+00  1.67037525E+01
  19   19   11     Hg   80  --   1.23721126E+02  7.45717363E+01  2.10315347E+00  1.88147061E+01
  20   20   11     Hg   80  --   1.23721093E+02  7.45717358E+01  2.10314859E+00  1.88147061E+01
------------------------------------------------------------------------------------------------
  Sum                            1.48727195E+03  4.70428677E+02 -1.31277211E-11  2.08000009E+02
```

The error bar is the root of the sum of the squares of the two changes in each element's mean. It covers the settings and the choice between these two functionals, and not the choice of how to divide space.

| Element | First run (e) | Lighter settings (e) | HSE06 (e) | ± |
| --- | --- | --- | --- | --- |
| Mn | +1.995 | +1.987 | +2.008 | 0.022 |
| Ni | +1.355 | +1.355 | +1.345 | 0.011 |
| Hg | +1.142 | +1.148 | +1.185 | 0.038 |
| O | -1.081 | -1.080 | -1.091 | 0.012 |

Hirshfeld's rule divides space otherwise. It shares the density at each point among the atoms in proportion to their free, neutral densities, and usually gives smaller charges. Here it was applied to the smooth valence density of the first run.

```
* Integrated atomic properties
# Integrable properties 1 to 4
# Id   cp   ncp   Name  Z   mult     Volume            Pop             Lap          electrons
  1    1    1      O    8   --   5.00876552E+01  8.23952496E+00 -2.10007731E+00  6.27082817E+00
  2    2    2      O    8   --   5.28110981E+01  8.23810608E+00 -2.14282948E+00  6.26955277E+00
  3    3    1      O    8   --   5.00876552E+01  8.23952501E+00 -2.10007729E+00  6.27082815E+00
  4    4    3      O    8   --   5.31272564E+01  8.27281692E+00 -2.15677177E+00  6.26802486E+00
  5    5    3      O    8   --   5.31272564E+01  8.27281724E+00 -2.15677197E+00  6.26802474E+00
  6    6    4      O    8   --   5.53091131E+01  8.28893312E+00 -1.88298388E+00  6.31036297E+00
  7    7    5      O    8   --   4.74435523E+01  8.22103830E+00 -2.08867722E+00  6.25086095E+00
  8    8    4      O    8   --   5.53091131E+01  8.28893321E+00 -1.88298377E+00  6.31036276E+00
  9    9    5      O    8   --   4.74435523E+01  8.22103845E+00 -2.08867718E+00  6.25086082E+00
  10   10   6      O    8   --   5.34163050E+01  8.32611995E+00 -1.90545373E+00  6.29456400E+00
  11   11   6      O    8   --   5.34163050E+01  8.32612012E+00 -1.90545387E+00  6.29456403E+00
  12   12   2      O    8   --   5.28110981E+01  8.23810626E+00 -2.14282959E+00  6.26955265E+00
  13   13   7      Mn   25  --   9.43458948E+01  2.38830559E+01  4.16118613E+00  1.45942370E+01
  14   14   8      Mn   25  --   9.43366997E+01  2.42469168E+01  4.16803975E+00  1.46186298E+01
  15   15   8      Mn   25  --   9.43366997E+01  2.42469167E+01  4.16804000E+00  1.46186297E+01
  16   16   7      Mn   25  --   9.43458948E+01  2.38830559E+01  4.16118610E+00  1.45942369E+01
  17   17   9      Ni   28  --   1.05597825E+02  4.80692457E+01  2.64184445E+00  1.76536676E+01
  18   18   10     Ni   28  --   8.63753721E+01  4.81801590E+01  2.32162500E+00  1.77606873E+01
  19   19   11     Hg   80  --   1.46771802E+02  7.52908248E+01  1.46583273E+00  1.94157609E+01
  20   20   11     Hg   80  --   1.46771802E+02  7.52908253E+01  1.46583290E+00  1.94157609E+01
------------------------------------------------------------------------------------------------
  Sum                            1.48727195E+03  4.42264080E+02  7.00173253E-12  2.07999997E+02
```

critic2 took 6.6 s, reading the grids included, with 16 threads (AMD EPYC).

| Element | Valence | Mean N | Hirshfeld charge (e) | Bader charge (e) |
| --- | --- | --- | --- | --- |
| Mn | 15 | 14.606 | +0.394 | +1.995 |
| Ni | 18 | 17.707 | +0.293 | +1.355 |
| Hg | 20 | 19.416 | +0.584 | +1.142 |
| O | 6 | 6.277 | -0.277 | -1.081 |

The nominal charges are oxidation states that were assumed with the composition, and not calculated, so they need not be this structure's. Against them the mean Bader charges are Mn +1.99 for +4 (50%), Ni +1.36 for +2 (68%), Hg +1.14 for +2 (57%) and O -1.08 for -2 (54%).

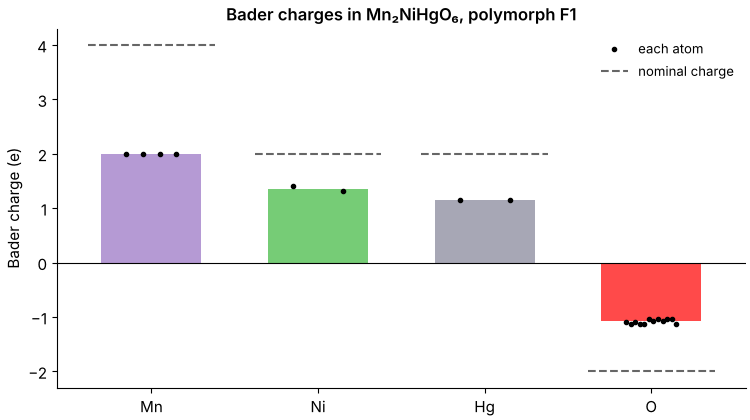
The Bader charge of each atom (dots) and each element's mean (bars), with the assumed nominal charges (dashed).

Neighbours are pairs with no third atom in the sphere that they span, and within 1.2 times either atom's nearest distance, with each distance scaled by the two covalent radii. A contact with under a fifth of the density of the densest one between the same elements is left out, as is one whose line dips twice. Along each pair's straight line the density of all electrons was interpolated, and its least value found. That lies close to the bond critical point of an unbent bond. It is low where closed shells touch, and higher where electrons are shared. Its place divides the distance into two radii.

| Pair | Distance (Å) | In the cell | Least density (e/Å³) | First radius (Å) | Second radius (Å) |
| --- | --- | --- | --- | --- | --- |
| Mn2–O4 | 1.840 | 2 | 0.921 | 0.92 | 0.92 |
| Mn1–O6 | 1.852 | 2 | 0.876 | 0.91 | 0.94 |
| Mn2–O6 | 1.858 | 2 | 0.868 | 0.91 | 0.95 |
| Mn2–O4 | 1.879 | 2 | 0.826 | 0.92 | 0.96 |
| Mn1–O1 | 1.904 | 2 | 0.780 | 0.93 | 0.97 |
| Mn1–O2 | 1.912 | 2 | 0.774 | 0.94 | 0.98 |
| Mn1–O5 | 1.914 | 2 | 0.749 | 0.94 | 0.98 |
| Mn1–O3 | 1.922 | 2 | 0.734 | 0.94 | 0.98 |
| Mn2–O1 | 1.931 | 2 | 0.723 | 0.95 | 0.98 |
| Mn1–O2 | 1.936 | 2 | 0.706 | 0.95 | 0.99 |
| Mn2–O5 | 1.940 | 2 | 0.702 | 0.95 | 0.99 |
| Mn2–O3 | 1.948 | 2 | 0.706 | 0.95 | 0.99 |
| Hg–O5 | 2.117 | 2 | 0.663 | 1.14 | 0.97 |
| Hg–O6 | 2.145 | 2 | 0.615 | 1.16 | 0.99 |
| Hg–O1 | 2.270 | 2 | 0.467 | 1.20 | 1.07 |
| Hg–O4 | 2.301 | 2 | 0.433 | 1.24 | 1.06 |
| Ni2–O5 | 2.018 | 2 | 0.502 | 0.97 | 1.05 |
| Ni1–O1 | 2.022 | 2 | 0.502 | 0.97 | 1.05 |
| Ni2–O2 | 2.026 | 2 | 0.508 | 0.97 | 1.05 |
| Ni2–O3 | 2.049 | 2 | 0.482 | 0.98 | 1.07 |
| Ni1–O3 | 2.120 | 2 | 0.378 | 1.02 | 1.10 |
| Ni1–O2 | 2.152 | 2 | 0.349 | 1.03 | 1.12 |
| Mn1–Ni2 | 2.759 | 2 | 0.202 | 1.38 | 1.38 |
| Hg–Hg | 3.034 | 1 | 0.186 | 1.52 | 1.52 |

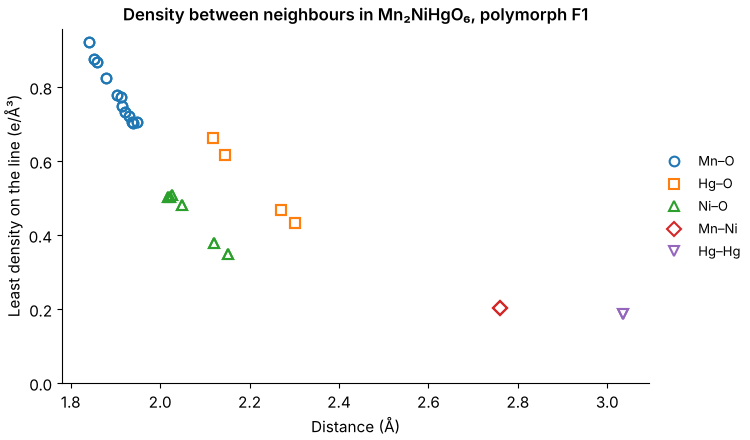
The least electron density on the straight line between each pair of neighbours, against their distance.

This is the density in e/Å³ along the densest contact of each pair of elements, against the share of the way from the first atom to the second.

| Share | Mn–O, 1.84 Å | Hg–O, 2.12 Å | Ni–O, 2.03 Å | Mn–Ni, 2.76 Å | Hg–Hg, 3.03 Å |
| --- | --- | --- | --- | --- | --- |
| 0.15 | 21.7 | 61.5 | 29.2 | 13.2 | 16.9 |
| 0.20 | 15 | 21.3 | 15 | 5.21 | 7.03 |
| 0.25 | 8.84 | 11.3 | 6.53 | 1.91 | 2.88 |
| 0.30 | 4.66 | 5.91 | 2.8 | 0.767 | 1.25 |
| 0.35 | 2.46 | 3.03 | 1.3 | 0.385 | 0.608 |
| 0.40 | 1.43 | 1.62 | 0.723 | 0.257 | 0.332 |
| 0.45 | 1.02 | 0.974 | 0.53 | 0.213 | 0.217 |
| 0.50 | 0.921 | 0.712 | 0.52 | 0.202 | 0.186 |
| 0.55 | 1.03 | 0.668 | 0.63 | 0.215 | 0.217 |
| 0.60 | 1.32 | 0.795 | 0.869 | 0.263 | 0.332 |
| 0.65 | 1.81 | 1.11 | 1.29 | 0.398 | 0.608 |
| 0.70 | 2.56 | 1.69 | 1.97 | 0.769 | 1.25 |
| 0.75 | 3.65 | 2.63 | 3.03 | 1.88 | 2.88 |
| 0.80 | 5.08 | 4.07 | 4.58 | 5.43 | 7.03 |
| 0.85 | 6.92 | 5.94 | 6.56 | 16.4 | 16.9 |

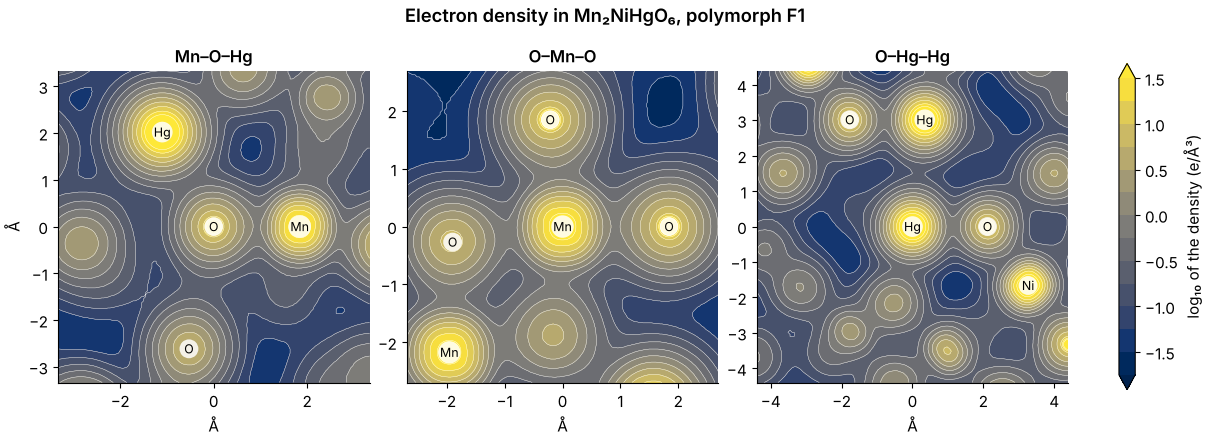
The density of all electrons in planes through Mn–O–Hg, O–Mn–O and O–Hg–Hg, with contours a quarter of a decade apart. Atoms within 0.35 Å of a plane are labelled.

The electron localisation function, ELF, is near 1 where electrons pair, 0.5 in a uniform gas, and near 0 between closed shells. It was found from the smooth valence orbitals, as the mean of the two spins', on a grid of 30×36×50 points, so it is only qualitative near a nucleus, and means nothing inside the cores. These are its values along the same lines.

| Share | Mn–O | Hg–O | Ni–O | Mn–Ni | Hg–Hg |
| --- | --- | --- | --- | --- | --- |
| 0.25 | 0.66 | 0.60 | 0.38 | 0.43 | 0.52 |
| 0.30 | 0.56 | 0.55 | 0.24 | 0.20 | 0.45 |
| 0.35 | 0.39 | 0.46 | 0.15 | 0.10 | 0.37 |
| 0.40 | 0.23 | 0.33 | 0.09 | 0.08 | 0.28 |
| 0.45 | 0.18 | 0.22 | 0.08 | 0.09 | 0.17 |
| 0.50 | 0.28 | 0.16 | 0.20 | 0.10 | 0.12 |
| 0.55 | 0.52 | 0.23 | 0.45 | 0.10 | 0.17 |
| 0.60 | 0.73 | 0.45 | 0.69 | 0.10 | 0.28 |
| 0.65 | 0.82 | 0.70 | 0.82 | 0.12 | 0.37 |
| 0.70 | 0.83 | 0.82 | 0.85 | 0.20 | 0.45 |
| 0.75 | 0.80 | 0.83 | 0.84 | 0.31 | 0.52 |

| Pair | Mean ELF where the density is least |
| --- | --- |
| Mn–O | 0.23 |
| Hg–O | 0.17 |
| Ni–O | 0.12 |
| Mn–Ni | 0.10 |
| Hg–Hg | 0.12 |

Its maxima above 0.6 that lie over 0.45 Å from every nucleus mark bonding pairs, lone pairs, or the closed outer shell of an anion or a cation. One this close to a heavy atom can lie inside its core. In a void with almost no density the function is unreliable. Those over 0.5 Å beyond the nearest atom's covalent radius aren't listed. This is the highest beside each site.

| Nearest site | ELF | Fractional position | Distance (Å) | Next nearest | Its distance (Å) |
| --- | --- | --- | --- | --- | --- |
| O4 | 0.88 | 0.133 0.278 0.920 | 0.64 | Mn2 | 2.02 |
| O6 | 0.87 | 0.800 0.083 0.160 | 0.65 | Mn1 | 2.00 |
| O5 | 0.87 | 0.200 0.000 0.340 | 0.58 | Ni2 | 1.51 |
| O2 | 0.87 | 0.667 0.806 0.400 | 0.61 | Mn1 | 2.08 |
| O3 | 0.87 | 0.700 0.417 0.420 | 0.58 | Ni1 | 1.94 |
| O1 | 0.87 | 0.833 0.500 0.660 | 0.61 | Ni1 | 1.43 |
| Mn2 | 0.73 | 0.967 0.583 0.860 | 0.46 | O4 | 1.62 |
| Mn1 | 0.73 | 0.533 0.250 0.320 | 0.45 | O3 | 1.62 |
| Hg | 0.61 | 0.700 0.250 0.860 | 0.49 | O1 | 1.79 |

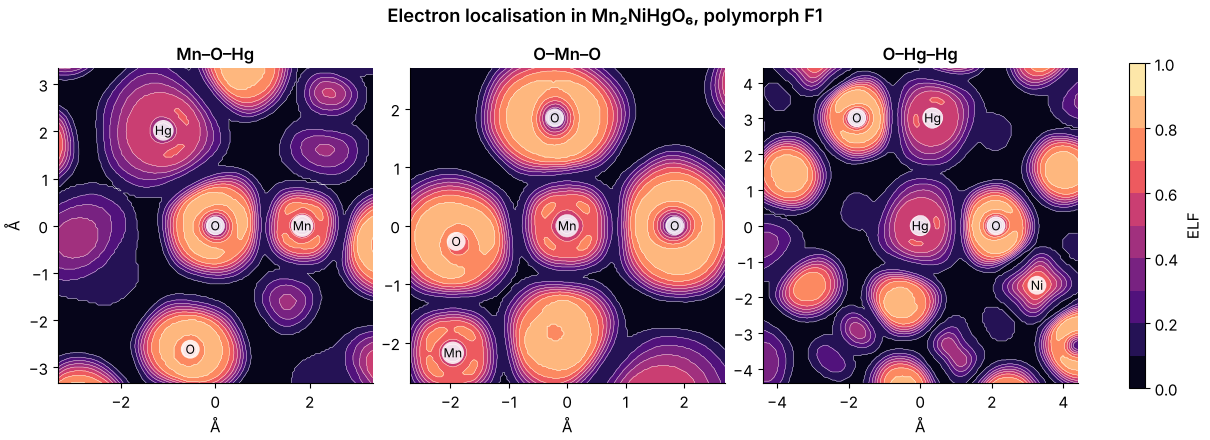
The electron localisation function of the valence electrons in planes through Mn–O–Hg, O–Mn–O and O–Hg–Hg. Atoms within 0.35 Å of a plane are labelled, and values inside their cores mean nothing. Any specks or ragged edges where the density is low are numerical noise.

VASP averages an electron's electrostatic energy in the smooth density over a small sphere round each nucleus. Between atoms of one element, a lower energy tends to bind the core electrons more tightly. It isn't a core level, which also feels exchange and correlation, and the true shape of the atom's own shells inside its sphere. So calculated core levels can split by more or less. These are VASP's values in eV, with the atoms in order of atomic number.

```
 average (electrostatic) potential at core
       1-118.8059       2-118.5396       3-118.8059       4-118.5231       5-118.5231
       6-118.4672       7-119.0758       8-118.4672       9-119.0758      10-118.6678
      11-118.6678      12-118.5396      13 -95.5143      14 -95.3500      15 -95.3500
      16 -95.5143      17 -88.2482      18 -87.6238      19 -94.5092      20 -94.5092
```

| Site | Energy at the core (eV) | Below the element's mean (eV) | Madelung potential of the Bader charges (V) | Of the nominal charges (V) |
| --- | --- | --- | --- | --- |
| Mn1 | -95.514 | +0.08 | -22.60 | -43.67 |
| Mn2 | -95.350 | -0.08 | -22.63 | -44.10 |
| Ni1 | -88.248 | +0.31 | -16.45 | -26.26 |
| Ni2 | -87.624 | -0.31 | -14.64 | -23.66 |
| Hg | -94.509 | 0.00 | -12.45 | -22.41 |
| O1 | -118.806 | +0.13 | +14.08 | +25.98 |
| O2 | -118.540 | -0.14 | +14.55 | +25.99 |
| O3 | -118.523 | -0.16 | +14.42 | +25.61 |
| O4 | -118.467 | -0.21 | +13.07 | +26.00 |
| O5 | -119.076 | +0.40 | +14.26 | +26.88 |
| O6 | -118.668 | -0.01 | +13.31 | +26.50 |

The Madelung potentials are Ewald sums over point charges at the other nuclei. A higher one binds electrons more tightly, but it leaves out the atom's own charge and the shapes of its neighbours, so it need not follow small shifts. Their energy, E = ½ Σ qV, is -10.81 eV per atom with the Bader charges and -37.99 with the nominal ones.

## Thermal expansion and heat capacity of polymorph F1

The phonons here are calculated in the learned interatomic potential that was used for the structure search.

A harmonic crystal doesn't expand. A real one does because its frequencies change with strain, so that straining it can lower the phonons' free energy at the cost of some elastic energy. Two routes are taken. The first expands to first order about the static structure, which gives every direction. The second finds the least of the free energy over several volumes, which also gives the bulk modulus against temperature, but it keeps the static shape of the cell at each volume. Neither includes the change of frequency that the phonons' own amplitudes bring.

Polymorph F1's values are those of ordering F1-1 (P-1, 20 atoms) alone. It stands for 100% of the weight at 300 K, which is its own and that of any other orderings that weren't calculated and are assigned to it. It is periodic, so disorder among the sites isn't included.

### Polymorph F1

The ordering (P-1, 20 atoms) was taken from DFT and relaxed again in the learned potential, since phonons need a structure at rest in the forces that are used. Its volume went from 11.020 to 11.034 Å³ per atom, a change of 0.1%, and the furthest that an atom moved within the cell was 0.045 Å. The conventional cell is then a = 4.961, b = 5.892 and c = 8.201 Å, with α = 74.7°, β = 80.5° and γ = 73.5°.

The force constants come from moving each of the 20 atoms of the primitive cell by ±0.02 Å along three axes, in a supercell of 3480 atoms whose shortest repeat is 35.3 Å. On a mesh of 12×10×8 wave vectors, which avoids Γ, the frequencies reach 21.29 THz and average 11.31 THz. The lowest is 0.32 THz, so none is imaginary.

The mesh's modes are spread as follows, per atom of the crystal. Each mode is divided among the elements by their shares of its kinetic energy.

| Frequency (THz) | All | O | Mn | Ni | Hg |
| --- | --- | --- | --- | --- | --- |
| 0.00 to 0.71 | 0.0022 | 0.0004 | 0.0005 | 0.0002 | 0.0011 |
| 0.71 to 1.42 | 0.0608 | 0.0035 | 0.0041 | 0.0016 | 0.0516 |
| 1.42 to 2.13 | 0.1094 | 0.0057 | 0.0063 | 0.0032 | 0.0941 |
| 2.13 to 2.84 | 0.1192 | 0.0134 | 0.0117 | 0.0076 | 0.0864 |
| 2.84 to 3.55 | 0.0631 | 0.0148 | 0.0118 | 0.0093 | 0.0273 |
| 3.55 to 4.26 | 0.0981 | 0.0254 | 0.0203 | 0.0376 | 0.0148 |
| 4.26 to 4.97 | 0.0972 | 0.0264 | 0.0223 | 0.0425 | 0.0060 |
| 4.97 to 5.68 | 0.1034 | 0.0314 | 0.0329 | 0.0356 | 0.0035 |
| 5.68 to 6.39 | 0.1102 | 0.0286 | 0.0287 | 0.0505 | 0.0024 |
| 6.39 to 7.10 | 0.0959 | 0.0293 | 0.0415 | 0.0233 | 0.0018 |
| 7.10 to 7.81 | 0.1191 | 0.0397 | 0.0554 | 0.0217 | 0.0022 |
| 7.81 to 8.52 | 0.0823 | 0.0325 | 0.0292 | 0.0193 | 0.0014 |
| 8.52 to 9.23 | 0.1040 | 0.0613 | 0.0333 | 0.0070 | 0.0023 |
| 9.23 to 9.94 | 0.0554 | 0.0272 | 0.0243 | 0.0032 | 0.0008 |
| 9.94 to 10.64 | 0.0692 | 0.0336 | 0.0322 | 0.0027 | 0.0007 |
| 10.64 to 11.35 | 0.1087 | 0.0545 | 0.0490 | 0.0047 | 0.0006 |
| 11.35 to 12.06 | 0.1013 | 0.0690 | 0.0278 | 0.0040 | 0.0004 |
| 12.06 to 12.77 | 0.1004 | 0.0802 | 0.0138 | 0.0062 | 0.0003 |
| 12.77 to 13.48 | 0.1246 | 0.0989 | 0.0144 | 0.0112 | 0.0002 |
| 13.48 to 14.19 | 0.0951 | 0.0803 | 0.0123 | 0.0023 | 0.0001 |
| 14.19 to 14.90 | 0.1807 | 0.1663 | 0.0127 | 0.0016 | 0.0001 |
| 14.90 to 15.61 | 0.2181 | 0.1979 | 0.0189 | 0.0012 | 0.0001 |
| 15.61 to 16.32 | 0.1123 | 0.0949 | 0.0166 | 0.0007 | 0.0001 |
| 16.32 to 17.03 | 0.1257 | 0.1079 | 0.0169 | 0.0006 | 0.0003 |
| 17.03 to 17.74 | 0.1024 | 0.0870 | 0.0147 | 0.0006 | 0.0001 |
| 17.74 to 18.45 | 0.0827 | 0.0678 | 0.0144 | 0.0005 | 0.0001 |
| 18.45 to 19.16 | 0.0947 | 0.0824 | 0.0117 | 0.0004 | 0.0002 |
| 19.16 to 19.87 | 0.1452 | 0.1334 | 0.0109 | 0.0004 | 0.0006 |
| 19.87 to 20.58 | 0.0513 | 0.0471 | 0.0038 | 0.0001 | 0.0003 |
| 20.58 to 21.29 | 0.0673 | 0.0594 | 0.0076 | 0.0001 | 0.0002 |

#### Heat capacity and entropy

With x = hν/kT, a mode adds k·x²eˣ/(eˣ − 1)² to the heat capacity, k[x/(eˣ − 1) − ln(1 − e⁻ˣ)] to the entropy, and hν/2 + kT ln(1 − e⁻ˣ) to the free energy. These are averaged over the mesh, and given per atom. The mean square frequency is 160.26 THz², which corresponds to a Debye temperature of (h/k)·√(5⟨ν²⟩/3) = 784 K.

| T (K) | Free energy (meV) | Energy (meV) | Entropy (k) | Cv (k) | Cv (J/(g K)) |
| --- | --- | --- | --- | --- | --- |
| 0 | 70.15 | 70.15 | 0.0000 | 0.0000 | 0.0000 |
| 30 | 70.09 | 70.29 | 0.0762 | 0.1666 | 0.0298 |
| 40 | 70.00 | 70.47 | 0.1366 | 0.2577 | 0.0461 |
| 50 | 69.86 | 70.74 | 0.2040 | 0.3504 | 0.0626 |
| 75 | 69.22 | 71.74 | 0.3904 | 0.5856 | 0.1047 |
| 100 | 68.16 | 73.26 | 0.5916 | 0.8250 | 0.1475 |
| 125 | 66.67 | 75.30 | 0.8016 | 1.0662 | 0.1906 |
| 150 | 64.71 | 77.85 | 1.0168 | 1.2990 | 0.2322 |
| 200 | 59.39 | 84.35 | 1.4483 | 1.7041 | 0.3046 |
| 250 | 52.25 | 92.39 | 1.8633 | 2.0116 | 0.3596 |
| 300 | 43.38 | 101.57 | 2.2510 | 2.2351 | 0.3995 |
| 350 | 32.90 | 111.57 | 2.6083 | 2.3969 | 0.4284 |
| 400 | 20.94 | 122.16 | 2.9365 | 2.5153 | 0.4496 |
| 450 | 7.63 | 133.20 | 3.2381 | 2.6037 | 0.4654 |
| 500 | −6.93 | 144.57 | 3.5161 | 2.6707 | 0.4774 |
| 600 | −39.42 | 168.01 | 4.0119 | 2.7635 | 0.4940 |
| 700 | −75.88 | 192.10 | 4.4426 | 2.8226 | 0.5045 |
| 800 | −115.84 | 216.60 | 4.8223 | 2.8623 | 0.5116 |
| 900 | −158.88 | 241.40 | 5.1611 | 2.8902 | 0.5166 |
| 1000 | −204.69 | 266.39 | 5.4667 | 2.9104 | 0.5202 |

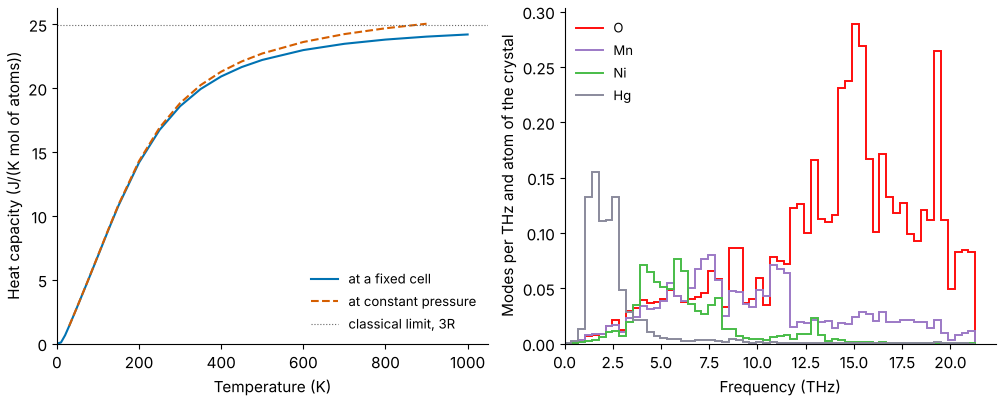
The lattice's heat capacity in F1 (left), and the density of the phonons from which it comes, divided among the elements by their shares of each mode's kinetic energy (right). The curve at constant pressure ends before the strain from warming passes 1.7% in the mean or 3% in one direction.

#### Stiffness

The cell was strained by ±0.6% in each of the six Voigt directions, with shears as engineering strains, and its atoms were relaxed each time. x, y and z are the Cartesian axes in which the conventional cell's unit vectors are a = (1.000, 0.000, 0.000), b = (0.283, 0.959, 0.000), c = (0.165, 0.226, 0.960). Stresses are in GPa, and positive in tension.

| Strain | xx | yy | zz | yz | xz | xy | Energy (meV/atom) | Largest shift (Å) |
| --- | --- | --- | --- | --- | --- | --- | --- | --- |
| +xx | 1.560 | 0.510 | 0.604 | −0.008 | −0.030 | 0.011 | 0.324 | 0.009 |
| −xx | −1.598 | −0.545 | −0.632 | 0.016 | 0.028 | −0.013 | 0.329 | 0.009 |
| +yy | 0.503 | 0.972 | 0.773 | 0.115 | −0.033 | 0.079 | 0.200 | 0.012 |
| −yy | −0.546 | −1.064 | −0.809 | −0.077 | 0.033 | −0.066 | 0.218 | 0.010 |
| +zz | 0.604 | 0.775 | 1.538 | −0.120 | −0.025 | 0.029 | 0.319 | 0.009 |
| −zz | −0.629 | −0.803 | −1.570 | 0.119 | 0.026 | −0.036 | 0.323 | 0.008 |
| +yz | −0.019 | 0.078 | −0.125 | 0.417 | 0.053 | −0.050 | 0.085 | 0.007 |
| −yz | −0.001 | −0.130 | 0.116 | −0.383 | −0.054 | 0.060 | 0.081 | 0.010 |
| +xz | −0.029 | −0.033 | −0.025 | 0.054 | 0.398 | −0.173 | 0.082 | 0.011 |
| −xz | 0.029 | 0.036 | 0.027 | −0.054 | −0.402 | 0.171 | 0.083 | 0.011 |
| +xy | 0.008 | 0.064 | 0.030 | −0.050 | −0.172 | 0.227 | 0.047 | 0.012 |
| −xy | −0.018 | −0.085 | −0.034 | 0.059 | 0.173 | −0.221 | 0.046 | 0.013 |

Each column of the stiffness is the difference between two such stresses over 0.012. So C₁₁ = (1.560 − (−1.598))/0.012 = 263.2 GPa. Making the matrix symmetric and giving it the relaxed structure's symmetry changes no entry by more than 0.7 GPa.

| C (GPa) | xx | yy | zz | yz | xz | xy |
| --- | --- | --- | --- | --- | --- | --- |
| xx | 263.2 | 87.7 | 102.8 | −1.8 | −4.8 | 2.1 |
| yy | 87.7 | 169.7 | 131.7 | 16.6 | −5.6 | 12.3 |
| zz | 102.8 | 131.7 | 259.0 | −20.0 | −4.3 | 5.4 |
| yz | −1.8 | 16.6 | −20.0 | 66.7 | 9.0 | −9.1 |
| xz | −4.8 | −5.6 | −4.3 | 9.0 | 66.7 | −28.7 |
| xy | 2.1 | 12.3 | 5.4 | −9.1 | −28.7 | 37.3 |

Its least eigenvalue is 18.3 GPa, so it resists every strain. Its inverse is the compliance S, and one over the sum of S's upper left nine entries is the static bulk modulus under even pressure, 137.4 GPa.

#### Grüneisen parameters

The force constants were calculated again in each of the twelve strained cells. A mode with eigenvector e and angular frequency ω then has γᵢ = −⟨e|∂D/∂εᵢ|e⟩/(2ω²) = −∂ln ω/∂εᵢ, where D is the dynamical matrix, and its volume parameter is the mean of γ along x, y and z. The optical modes at Γ are these. Modes within 0.005 THz share their mean. No separate long-range electric term is added to the phonons, so the splitting of longitudinal from transverse optical modes is missing at Γ and rough near it.

| Mode | THz | Mostly | γ xx | γ yy | γ zz | γ volume |
| --- | --- | --- | --- | --- | --- | --- |
| 4 | 1.51 | Hg 98% | 4.62 | 2.66 | 1.63 | 2.97 |
| 5 | 1.88 | Hg 54% | 3.69 | 2.61 | 1.21 | 2.50 |
| 6 | 2.55 | Hg 50% | 3.02 | 3.12 | 2.44 | 2.86 |
| 7 | 2.57 | Hg 94% | 2.59 | 4.29 | 2.67 | 3.18 |
| 8 | 3.09 | Hg 87% | 1.75 | 1.01 | 1.07 | 1.28 |
| 9 | 3.63 | Ni 34% | 0.53 | 0.54 | −0.58 | 0.16 |
| 10 | 4.23 | Ni 47% | 2.06 | 2.06 | 1.35 | 1.83 |
| 11 | 4.61 | O 58% | 0.23 | −0.09 | 0.34 | 0.16 |
| 12 | 4.62 | Ni 79% | 3.74 | 4.43 | 2.15 | 3.44 |
| 13 | 5.55 | Mn 56% | 1.22 | 0.69 | 1.34 | 1.08 |
| 14 | 5.89 | Ni 39% | 0.67 | 1.44 | 0.83 | 0.98 |
| 15 | 6.13 | Ni 87% | 1.30 | 2.38 | 0.92 | 1.53 |
| 16 | 6.85 | Ni 54% | 0.75 | 0.87 | 0.39 | 0.67 |
| 17 | 6.90 | O 66% | 0.67 | 0.50 | 1.39 | 0.85 |
| 18 | 7.52 | Mn 93% | 0.36 | 0.37 | 0.25 | 0.33 |
| 19 | 7.56 | Ni 42% | 1.19 | 0.99 | 0.87 | 1.02 |
| 20 | 7.75 | Mn 45% | 1.01 | 1.15 | 1.13 | 1.10 |
| 21 | 8.20 | Mn 40% | 1.11 | 1.50 | 1.13 | 1.25 |
| 22 | 8.94 | Mn 60% | 0.51 | 0.85 | 1.41 | 0.92 |
| 23 | 8.98 | O 56% | 0.80 | 0.50 | 0.91 | 0.74 |
| 24 | 9.09 | O 82% | 0.37 | 0.47 | 0.72 | 0.52 |
| 25 | 9.99 | O 66% | 0.71 | 0.91 | 1.03 | 0.88 |
| 26 | 10.81 | O 86% | 1.06 | 0.24 | 0.55 | 0.62 |
| 27 | 11.15 | Mn 55% | 1.26 | 0.93 | 0.65 | 0.95 |
| 28 | 11.22 | Mn 71% | 0.68 | 0.42 | 0.90 | 0.67 |
| 29 | 11.66 | Mn 55% | 0.69 | 0.38 | 0.78 | 0.62 |
| 30 | 12.00 | O 76% | 0.84 | 0.72 | 1.41 | 0.99 |
| 31 | 12.13 | O 78% | 1.50 | 0.89 | 0.99 | 1.13 |
| 32 | 12.49 | O 80% | 1.60 | 1.08 | 1.39 | 1.35 |
| 33 | 12.93 | O 80% | 1.25 | 0.56 | 1.18 | 1.00 |
| 34 | 13.27 | O 81% | 1.00 | 0.74 | 1.56 | 1.10 |
| 35 | 13.51 | O 84% | 1.44 | 0.84 | 1.45 | 1.24 |
| 36 | 13.72 | O 77% | 1.64 | 0.89 | 1.35 | 1.29 |
| 37 | 14.10 | O 80% | 1.66 | 1.28 | 1.42 | 1.45 |
| 38 | 14.43 | O 92% | 1.54 | 0.87 | 1.34 | 1.25 |
| 39 | 14.50 | O 95% | 1.50 | 1.62 | 1.27 | 1.46 |
| 40 | 14.70 | O 98% | 1.12 | 0.77 | 1.34 | 1.08 |
| 41 | 14.85 | O 83% | 1.33 | 1.20 | 1.43 | 1.32 |
| 42 | 15.03 | O 90% | 1.30 | 0.52 | 1.31 | 1.05 |
| 43 | 15.25 | O 91% | 1.16 | 0.65 | 1.46 | 1.09 |
| 44 | 15.39 | O 87% | 1.67 | 0.82 | 1.23 | 1.24 |
| 45 | 15.46 | O 90% | 1.37 | 0.80 | 1.30 | 1.15 |
| 46 | 15.77 | O 91% | 1.64 | 1.06 | 1.18 | 1.29 |
| 47 | 15.92 | O 88% | 1.30 | 0.80 | 1.33 | 1.14 |
| 48 | 16.44 | O 92% | 1.50 | 1.06 | 1.56 | 1.38 |
| 49 | 16.61 | O 79% | 1.25 | 0.66 | 1.49 | 1.13 |
| 50 | 16.78 | O 85% | 1.47 | 0.98 | 1.49 | 1.31 |
| 51 | 17.38 | O 73% | 0.77 | 0.45 | 1.67 | 0.96 |
| 52 | 17.65 | O 91% | 1.42 | 0.93 | 0.99 | 1.11 |
| 53 | 18.13 | O 85% | 0.97 | 0.82 | 1.15 | 0.98 |
| 54 | 18.16 | O 88% | 1.33 | 0.66 | 1.22 | 1.07 |
| 55 | 18.60 | O 86% | 1.07 | 0.50 | 1.76 | 1.11 |
| 56 | 19.25 | O 96% | 1.16 | 0.83 | 1.22 | 1.07 |
| 57 | 19.41 | O 94% | 1.13 | 1.01 | 1.51 | 1.22 |
| 58 | 19.95 | O 95% | 1.08 | 0.99 | 1.48 | 1.19 |
| 59 | 20.38 | O 91% | 1.01 | 1.11 | 1.47 | 1.20 |
| 60 | 21.17 | O 90% | 1.01 | 0.93 | 1.32 | 1.09 |

Over the whole mesh, with the branches numbered by frequency at each wave vector:

| Branch | Range (THz) | Mean γ | Its standard deviation | Heat capacity at 300 K (k) | Mostly |
| --- | --- | --- | --- | --- | --- |
| 1 | 0.32 to 1.39 | 1.92 | 0.97 | 0.997 | Hg 87% |
| 2 | 0.39 to 1.68 | 1.91 | 1.06 | 0.995 | Hg 88% |
| 3 | 0.60 to 2.01 | 2.10 | 0.78 | 0.993 | Hg 87% |
| 4 | 1.50 to 2.55 | 1.71 | 0.68 | 0.990 | Hg 75% |
| 5 | 1.90 to 2.76 | 1.67 | 0.71 | 0.987 | Hg 72% |
| 6 | 2.25 to 3.08 | 1.46 | 0.56 | 0.984 | Hg 72% |
| 7 | 2.58 to 3.85 | 1.37 | 0.43 | 0.977 | Hg 30% |
| 8 | 3.05 to 4.28 | 1.39 | 0.43 | 0.971 | Ni 31% |
| 9 | 3.65 to 4.75 | 1.57 | 0.74 | 0.965 | Ni 42% |
| 10 | 3.95 to 5.01 | 1.56 | 0.60 | 0.959 | Ni 45% |
| 11 | 4.20 to 5.27 | 1.44 | 0.56 | 0.953 | Ni 42% |
| 12 | 4.53 to 5.76 | 1.44 | 0.47 | 0.946 | Ni 37% |
| 13 | 4.83 to 5.82 | 1.05 | 0.40 | 0.938 | Mn 36% |
| 14 | 5.47 to 6.13 | 1.06 | 0.33 | 0.931 | Ni 46% |
| 15 | 5.81 to 6.51 | 1.01 | 0.47 | 0.924 | Ni 46% |
| 16 | 6.07 to 6.94 | 0.78 | 0.26 | 0.915 | Mn 35% |
| 17 | 6.45 to 7.33 | 0.84 | 0.20 | 0.905 | Mn 46% |
| 18 | 6.78 to 7.51 | 0.75 | 0.20 | 0.896 | Mn 54% |
| 19 | 7.22 to 7.91 | 0.79 | 0.24 | 0.888 | Mn 43% |
| 20 | 7.39 to 8.20 | 0.90 | 0.18 | 0.881 | Mn 41% |
| 21 | 7.73 to 8.41 | 1.12 | 0.25 | 0.872 | Mn 35% |
| 22 | 8.27 to 8.93 | 0.72 | 0.13 | 0.856 | O 58% |
| 23 | 8.55 to 9.30 | 0.74 | 0.16 | 0.844 | O 64% |
| 24 | 8.92 to 9.82 | 0.83 | 0.16 | 0.833 | O 48% |
| 25 | 9.11 to 10.28 | 0.82 | 0.10 | 0.813 | O 49% |
| 26 | 10.16 to 11.13 | 0.84 | 0.09 | 0.791 | O 52% |
| 27 | 10.50 to 11.26 | 0.91 | 0.13 | 0.783 | Mn 54% |
| 28 | 10.68 to 11.50 | 0.81 | 0.15 | 0.773 | O 55% |
| 29 | 11.27 to 11.76 | 0.82 | 0.16 | 0.760 | O 51% |
| 30 | 11.82 to 12.12 | 1.10 | 0.10 | 0.745 | O 87% |
| 31 | 12.06 to 12.46 | 1.20 | 0.23 | 0.733 | O 81% |
| 32 | 12.31 to 12.77 | 0.89 | 0.23 | 0.723 | O 79% |
| 33 | 12.87 to 13.16 | 1.04 | 0.25 | 0.706 | O 78% |
| 34 | 13.00 to 13.50 | 1.11 | 0.21 | 0.700 | O 79% |
| 35 | 13.23 to 13.74 | 1.46 | 0.15 | 0.688 | O 82% |
| 36 | 13.66 to 14.13 | 1.40 | 0.11 | 0.674 | O 83% |
| 37 | 14.04 to 14.44 | 1.28 | 0.14 | 0.661 | O 90% |
| 38 | 14.32 to 14.59 | 1.26 | 0.11 | 0.652 | O 93% |
| 39 | 14.42 to 14.70 | 1.21 | 0.09 | 0.648 | O 92% |
| 40 | 14.57 to 14.96 | 1.19 | 0.08 | 0.641 | O 93% |
| 41 | 14.82 to 15.18 | 1.13 | 0.10 | 0.632 | O 92% |
| 42 | 14.91 to 15.37 | 1.15 | 0.10 | 0.627 | O 91% |
| 43 | 15.12 to 15.53 | 1.16 | 0.08 | 0.621 | O 90% |
| 44 | 15.25 to 15.61 | 1.12 | 0.08 | 0.616 | O 91% |
| 45 | 15.39 to 15.96 | 1.16 | 0.08 | 0.608 | O 87% |
| 46 | 15.60 to 16.31 | 1.12 | 0.08 | 0.598 | O 85% |
| 47 | 15.75 to 16.61 | 1.19 | 0.09 | 0.587 | O 82% |
| 48 | 16.35 to 16.84 | 1.21 | 0.10 | 0.574 | O 86% |
| 49 | 16.53 to 17.18 | 1.24 | 0.10 | 0.565 | O 88% |
| 50 | 16.74 to 17.50 | 1.21 | 0.08 | 0.554 | O 85% |
| 51 | 17.09 to 17.83 | 1.13 | 0.06 | 0.541 | O 85% |
| 52 | 17.52 to 18.24 | 1.08 | 0.06 | 0.527 | O 82% |
| 53 | 17.89 to 18.65 | 1.05 | 0.05 | 0.511 | O 82% |
| 54 | 18.17 to 19.06 | 1.08 | 0.12 | 0.499 | O 86% |
| 55 | 18.62 to 19.41 | 1.10 | 0.09 | 0.484 | O 89% |
| 56 | 19.09 to 19.49 | 1.06 | 0.12 | 0.478 | O 92% |
| 57 | 19.25 to 19.66 | 1.12 | 0.10 | 0.472 | O 94% |
| 58 | 19.34 to 20.14 | 1.12 | 0.05 | 0.460 | O 91% |
| 59 | 20.19 to 20.85 | 1.17 | 0.04 | 0.436 | O 90% |
| 60 | 20.58 to 21.29 | 1.12 | 0.02 | 0.421 | O 88% |

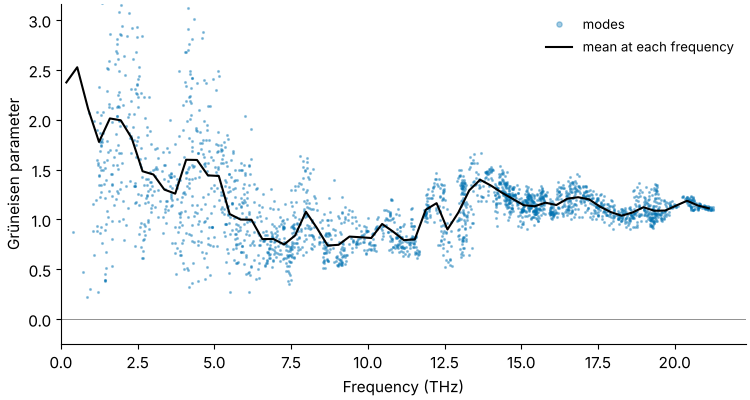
The volume Grüneisen parameters of 2,500 modes of F1 picked at random from the mesh, of which 18 lie outside the plot. A positive one softens as the crystal swells. Modes with a negative one hold 0.0% of the heat capacity at 300 K.

#### Expansion to first order

Warming at a fixed cell builds up a thermal pressure, positive in compression, whose slope with temperature is Σ c·γᵢ/V over the modes, where c is a mode's heat capacity. Letting the cell yield turns that into α = S·Σ c·γ/V. At 300 K, Cv = 2.2351 k per atom and V = 11.034 Å³ per atom, so Cv/V = 2.7966 MPa/K.

| Direction | γ, weighted by heat capacity | Thermal pressure's slope (MPa/K) | α (10⁻⁶/K) |
| --- | --- | --- | --- |
| xx | 1.322 | 3.698 | 8.21 |
| yy | 1.133 | 3.169 | 21.18 |
| zz | 1.115 | 3.117 | −3.32 |
| yz | −0.342 | −0.956 | −23.33 |
| xz | −0.029 | −0.081 | −8.86 |
| xy | −0.142 | −0.397 | −30.08 |

The first three add up to a volume coefficient of 26.1×10⁻⁶/K, and the shears are engineering strains. The tensor's principal values are −13.3, 6.7, 32.7×10⁻⁶/K. Zero-point motion alone swells the static cell by 0.76% in volume. The heat capacity at constant pressure adds T·V·α·C·α, which is 0.0293 k per atom at 300 K.

| T (K) | γ = αBV/Cv | α along a (10⁻⁶/K) | along b | along c | α volume | Volume over the static one (%) | Cp (J/(K mol of atoms)) |
| --- | --- | --- | --- | --- | --- | --- | --- |
| 30 | 2.784 | 1.00 | 1.20 | −7.24 | 4.22 | 0.766 | 1.388 |
| 40 | 2.538 | 1.42 | 2.46 | −9.27 | 5.96 | 0.771 | 2.149 |
| 50 | 2.337 | 1.79 | 3.69 | −10.58 | 7.46 | 0.778 | 2.923 |
| 75 | 1.970 | 2.57 | 6.13 | −12.18 | 10.51 | 0.800 | 4.890 |
| 100 | 1.734 | 3.31 | 7.75 | −12.59 | 13.03 | 0.830 | 6.896 |
| 125 | 1.581 | 4.08 | 8.87 | −12.45 | 15.36 | 0.865 | 8.918 |
| 150 | 1.481 | 4.87 | 9.70 | −12.06 | 17.53 | 0.906 | 10.874 |
| 200 | 1.368 | 6.29 | 10.82 | −11.03 | 21.24 | 1.004 | 14.291 |
| 250 | 1.312 | 7.39 | 11.52 | −10.08 | 24.04 | 1.117 | 16.906 |
| 300 | 1.281 | 8.20 | 11.97 | −9.34 | 26.07 | 1.243 | 18.827 |
| 350 | 1.262 | 8.79 | 12.28 | −8.77 | 27.54 | 1.377 | 20.237 |
| 400 | 1.249 | 9.21 | 12.50 | −8.35 | 28.62 | 1.518 | 21.288 |
| 450 | 1.240 | 9.53 | 12.65 | −8.03 | 29.42 | 1.663 | 22.087 |
| 500 | 1.234 | 9.78 | 12.77 | −7.78 | 30.03 | 1.811 | 22.710 |
| 600 | 1.226 | 10.11 | 12.93 | −7.43 | 30.87 | 2.116 | 23.610 |
| 700 | 1.221 | 10.33 | 13.03 | −7.21 | 31.40 | 2.428 | 24.228 |
| 800 | 1.218 | 10.47 | 13.09 | −7.06 | 31.76 | 2.744 | 24.683 |
| 900 | 1.216 | 10.57 | 13.14 | −6.95 | 32.02 | 3.063 | 25.039 |

Under 30 K the mesh is too coarse for the few modes that count. By 1000 K the strain from warming has passed 1.7% in the mean or 3% in one direction, and a theory of first order gives no value.

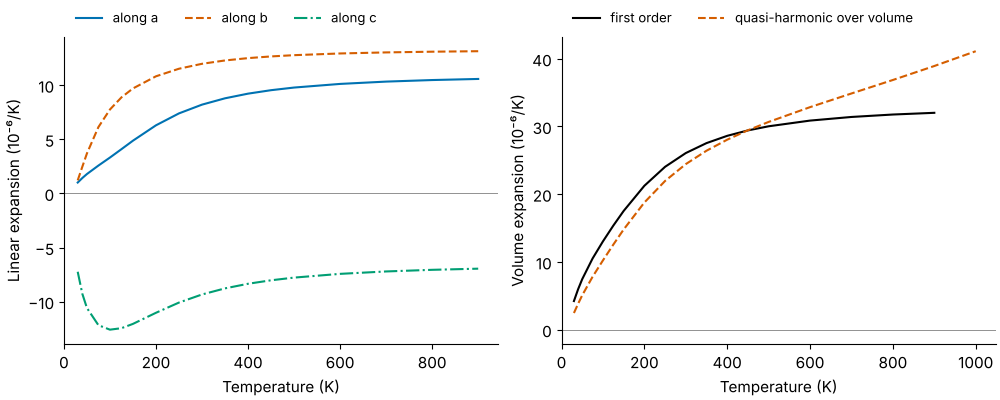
The coefficients of thermal expansion of F1, along the conventional cell's axes to first order (left) and of its volume (right). The first-order curves end before the strain from warming passes 1.7% in the mean or 3% in one direction. The quasi-harmonic curve ends where its least free energy leaves the volumes in the fit, or at 1,000 K.

#### The quasi-harmonic approximation over volume

At each of these volumes the cell's shape and the atoms were relaxed in the static potential, and the phonons were calculated again. Energies are in meV per atom, the static one being measured from the static minimum.

| Change (%) | Volume (Å³/atom) | Static energy | Static pressure (GPa) | Lowest mode (THz) | Mean (THz) | Phonons' free energy at 0 K | 300 K | 600 K | 900 K | In the fit |
| --- | --- | --- | --- | --- | --- | --- | --- | --- | --- | --- |
| −3.5 | 10.648 | 6.35 | 5.456 | 0.32 | 11.715 | 72.68 | 47.07 | −33.32 | −150.12 | yes |
| −2.0 | 10.814 | 2.01 | 2.979 | 0.33 | 11.539 | 71.58 | 45.51 | −35.88 | −153.79 | yes |
| −1.0 | 10.924 | 0.49 | 1.451 | 0.33 | 11.426 | 70.88 | 44.52 | −37.49 | −156.09 | yes |
| 0.0 | 11.034 | 0.00 | 0.000 | 0.32 | 11.308 | 70.15 | 43.38 | −39.42 | −158.88 | yes |
| 1.0 | 11.145 | 0.45 | −1.314 | 0.33 | 11.204 | 69.50 | 42.43 | −40.99 | −161.14 | yes |
| 2.0 | 11.255 | 1.80 | −2.582 | 0.33 | 11.095 | 68.83 | 41.38 | −42.75 | −163.68 | yes |
| 3.5 | 11.421 | 5.39 | −4.337 | 0.32 | 10.935 | 67.84 | 39.80 | −45.45 | −167.59 | yes |
| 5.0 | 11.586 | 10.70 | −5.925 | 0.30 | 10.780 | 66.88 | 38.17 | −48.27 | −171.69 | yes |
| 7.0 | 11.807 | 20.20 | −7.830 | 0.27 | 10.577 | 65.61 | 35.72 | −52.59 | −178.00 | yes |
| 9.5 | 12.083 | 35.56 | −9.977 | 1.45i | 10.305 | 64.03 | 35.39 | −50.83 | −173.62 | no |

Modes that are imaginary or under 0.1 THz are left out of the sums, and take their entropy with them. So the fit uses the longest run of volumes round the static one in which a real lowest mode keeps a third of its frequency, the share that is left out changes by under 0.05%, the cell relaxed, and the results lie on smooth curves.

The static energy is fitted by a third-order Birch–Murnaghan curve, which gives the calculated pressures within 0.03 GPa, and the phonons' free energy by a parabola, which misses it at 300 K by at most 0.110 meV per atom. Their sum F is least at the equilibrium volume. There B = V·∂²F/∂V², α = (∂s/∂V)/B with s the entropy, and Cp = Cv + T·V·B·α².

| T (K) | Volume (Å³/atom) | B (GPa) | α volume (10⁻⁶/K) | The same to first order | Cp (J/(K mol of atoms)) |
| --- | --- | --- | --- | --- | --- |
| 0 | 11.1168 | 135.0 | 0.0 | 0.0 | 0.000 |
| 50 | 11.1180 | 134.6 | 5.1 | 7.5 | 2.945 |
| 75 | 11.1197 | 134.1 | 7.8 | 10.5 | 4.919 |
| 100 | 11.1223 | 133.6 | 10.2 | 13.0 | 6.931 |
| 125 | 11.1255 | 133.0 | 12.6 | 15.4 | 8.959 |
| 150 | 11.1293 | 132.3 | 14.8 | 17.5 | 10.920 |
| 200 | 11.1385 | 130.9 | 18.8 | 21.2 | 14.335 |
| 250 | 11.1498 | 129.4 | 22.0 | 24.0 | 16.937 |
| 300 | 11.1629 | 127.9 | 24.4 | 26.1 | 18.840 |
| 350 | 11.1770 | 126.2 | 26.4 | 27.5 | 20.233 |
| 400 | 11.1924 | 124.6 | 28.0 | 28.6 | 21.268 |
| 450 | 11.2086 | 122.9 | 29.4 | 29.4 | 22.056 |
| 500 | 11.2254 | 121.1 | 30.7 | 30.0 | 22.670 |
| 600 | 11.2610 | 117.6 | 32.9 | 30.9 | 23.563 |
| 700 | 11.2993 | 114.0 | 34.9 | 31.4 | 24.191 |
| 800 | 11.3398 | 110.3 | 36.9 | 31.8 | 24.673 |
| 900 | 11.3830 | 106.5 | 38.9 | 32.0 | 25.077 |
| 1000 | 11.4285 | 102.6 | 41.1 | none | 25.440 |

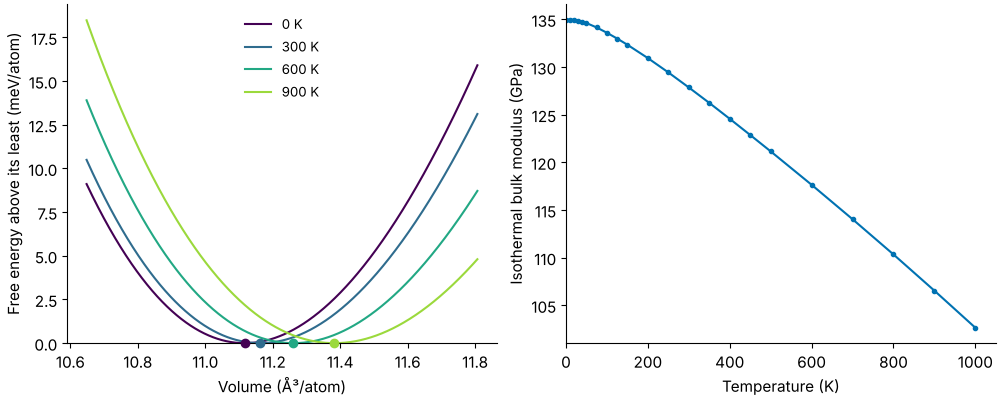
The fitted quasi-harmonic free energy of F1 against volume, each curve measured from its own lowest value, with a dot on each minimum that lies inside the range (left). The bulk modulus is the curvature at the minimum (right).

#### Error bars

The first-order calculation was repeated with a supercell of 1700 atoms, a mesh of 8×8×6 and strains of ±1.0%. Its lowest mode is 0.43 THz. At 300 K the two runs give the following.

| Run | α along a (10⁻⁶/K) | along b | along c | α volume | γ = αBV/Cv | Static B (GPa) | Cp (J/(K mol of atoms)) | Entropy (J/(K mol of atoms)) |
| --- | --- | --- | --- | --- | --- | --- | --- | --- |
| Main | 8.20 | 11.97 | −9.34 | 26.07 | 1.28 | 137.37 | 18.83 | 18.72 |
| Repeated | 8.64 | 7.89 | −3.75 | 23.55 | 1.16 | 138.15 | 18.76 | 18.71 |

The fit over volume was repeated without an outer volume.

| Fit | B (GPa) | α volume (10⁻⁶/K) |
| --- | --- | --- |
| All volumes | 127.85 | 24.44 |
| Without the smallest | 126.94 | 24.17 |
| Without the largest | 129.67 | 23.65 |

| Value | Source | Arithmetic | Change |
| --- | --- | --- | --- |
| Volume expansion, first order (10⁻⁶/K) | supercell, mesh and strain | 23.55 − 26.07 | −2.52 |
| Volume expansion, first order (10⁻⁶/K) | the two theories | 24.44 − 26.07 | −1.63 |
| Volume expansion, quasi-harmonic over volume (10⁻⁶/K) | the two theories | 26.07 − 24.44 | 1.63 |
| Volume expansion, quasi-harmonic over volume (10⁻⁶/K) | the fit's range | 23.65 − 24.44 | −0.79 |
| Grüneisen parameter, αBV/Cv | supercell, mesh and strain | 1.16 − 1.28 | −0.12 |
| Grüneisen parameter, αBV/Cv | the two theories | −1.63 × 0.0491, which is BV/Cv in 10⁶ K | −0.08 |
| Cp (J/(K mol of atoms)) | supercell, mesh and strain | 18.76 − 18.83 | −0.07 |
| Cp (J/(K mol of atoms)) | the expansion's bar | 2 × 3.00/52.70 × 0.24, which is Cp − Cv; 52.70 is the sum of the principal expansions without their signs | 0.03 |
| Vibrational entropy (J/(K mol of atoms)) | supercell, mesh and strain | 18.71 − 18.72 | −0.01 |
| Static bulk modulus (GPa) | supercell, mesh and strain | 138.15 − 137.37 | 0.78 |
| Bulk modulus, quasi-harmonic over volume (GPa) | the fit's range | 129.67 − 127.85 | 1.82 |

A value's bar is the root of the sum of the squares of its changes, and at least one in the last place that is printed.

### The polymorph's values

| At 300 K | Value | Error bar | The bar covers |
| --- | --- | --- | --- |
| Volume expansion, first order (10⁻⁶/K) | 26.1 | ±3.0 | supercell, mesh and strain; the two theories |
| Volume expansion, quasi-harmonic over volume (10⁻⁶/K) | 24.4 | ±1.8 | the two theories; the fit's range |
| Grüneisen parameter, αBV/Cv | 1.28 | ±0.14 | supercell, mesh and strain; the two theories |
| Cp (J/(K mol of atoms)) | 18.83 | ±0.08 | supercell, mesh and strain; the expansion's bar |
| Vibrational entropy (J/(K mol of atoms)) | 18.72 | ±0.01 | supercell, mesh and strain |
| Static bulk modulus (GPa) | 137.4 | ±0.8 | supercell, mesh and strain |
| Bulk modulus, quasi-harmonic over volume (GPa) | 127.9 | ±1.8 | the fit's range |
| Cp (J/(g K)) | 0.405 | ±0.002 | supercell, mesh and strain; the expansion's bar |
| Debye temperature of the hot limit, from the mean square frequency (K) | 784 | not calculated | nothing |

The linear expansion of F1 at 300 K, to first order and in 10⁻⁶/K, is:

| Run | Along a | Along b | Along c | Least principal value | Middle | Greatest |
| --- | --- | --- | --- | --- | --- | --- |
| Main | 8.2 | 12.0 | −9.3 | −13.3 | 6.7 | 32.7 |
| Repeated with other settings | 8.6 | 7.9 | −3.8 | −7.3 | 6.6 | 24.2 |

As a test, six supercells were drawn from the harmonic phonons' own distribution of displacements, with zero-point motion. This is the rms force that the harmonic constants miss in them, as a share of the whole, at the first of 100, 300 and 600 K where it passes 40%. The test's supercell is smaller than the phonons', and has harmonic constants of its own. A large share need not shift an element's mean frequency much.

| T (K) | All atoms of F1 | O | Mn | Ni | Hg |
| --- | --- | --- | --- | --- | --- |
| 600 | 29% | 29% | 26% | 36% | 44% |

No bar covers anharmonicity beyond the quasi-harmonic level or the functional's error. The potential has no spins, so magnetic order, its heat capacity and its coupling to the lattice are left out. For Hg in F1 44% of the rms force isn't harmonic at 600 K, so that element's motion is rough from there. No separate long-range electric term is added to the phonons, so the splitting of longitudinal from transverse optical modes is missing at Γ and rough near it. Values above room temperature assume that the phase survives.

## Powder patterns and thermal motion of polymorph F1

DFT here is VASP in r²SCAN+rVV10.

The phonons here are calculated in the learned interatomic potential that was used for the structure search.

A powder pattern is how a laboratory would recognise the phase. The lines' places follow from the cell by Bragg's law, λ = 2d sin θ, and their strengths from the structure factor F = Σ f·exp(−2π² g·U·g)·exp(2πi g·r), summed over the atoms. Here g is the reciprocal vector of length 1/d, r an atom's place, U its tensor of mean square displacements, and f its scattering strength. For X-rays f starts at the atomic number and falls with sin θ/λ, and for neutrons it's a fixed length, which doesn't grow with the atomic number. Both come from standard tables for neutral, natural atoms. The wavelength is set to λ = 1.5406 Å (copper Kα₁) throughout.

Polymorph F1's values are those of ordering F1-1 (P-1, 20 atoms) alone. It stands for 100% of the weight at 300 K, which is its own and that of any other orderings that weren't calculated and are assigned to it. It is periodic, so disorder among the sites isn't included.

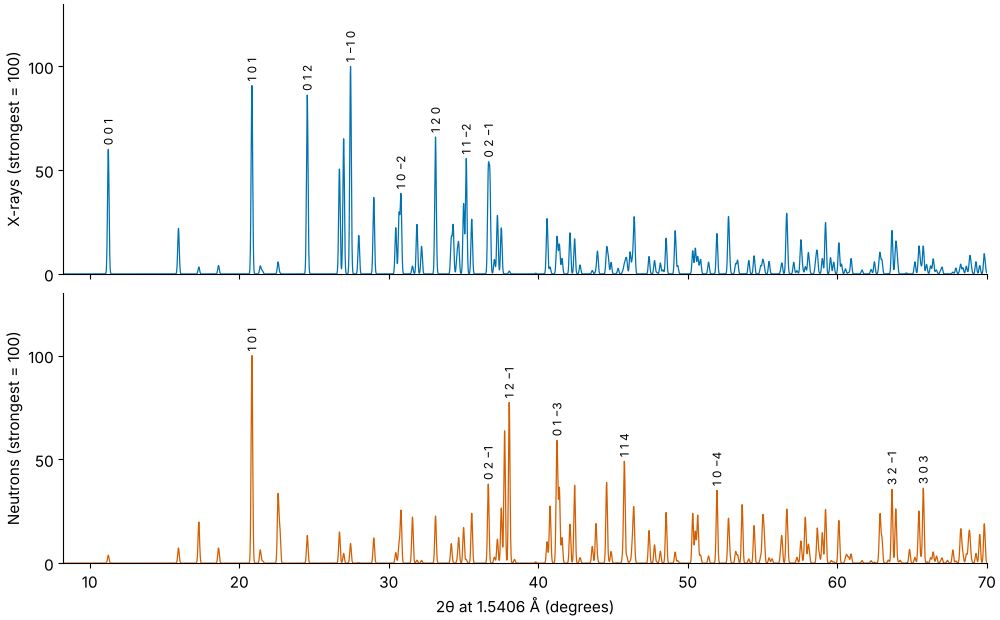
The calculated powder pattern of F1, for X-rays (top) and neutrons (bottom). Lines are given a full width of 0.12°, and some strong peaks are labelled, in the conventional cell of F1, by the reflection that adds the most at their top.

### Polymorph F1

DFT's static cell, in P-1, has a = 4.951, b = 5.906 and c = 8.188 Å, with α = 74.5°, β = 80.6° and γ = 73.6°. The thermal strain comes from the learned potential's phonons in twelve strained cells. To first order it is the elastic compliance times Σ E·γ/V, where E is a mode's energy with its zero-point part, γ its Grüneisen tensor and V the volume. At 300 K that gives 0.43%, 0.44% and −0.09% along a, b and c. The cell then has a = 4.973, b = 5.932 and c = 8.181 Å, with α = 74.9°, β = 80.8° and γ = 74.2°, which is 1.2% larger in volume. The fractional coordinates are left as DFT's.

#### Thermal motion

An atom of mass m has U = Σ E·e·e*/(m·ω²), averaged over the mesh's wave vectors and summed over the branches, where E is a mode's energy with its zero-point part and e the atom's part of its eigenvector. These come from the learned potential's harmonic phonons, on a mesh of 12×10×8. A finite mesh misses a little of the longest waves' motion. At 300 K the distinct sites have the following, in Å², with B = 8π²U for the mean.

| Element and Wyckoff letter | x | y | z | Least U | Middle | Greatest | Mean U | B |
| --- | --- | --- | --- | --- | --- | --- | --- | --- |
| O i | 0.2273 | 0.4759 | 0.2738 | 0.0046 | 0.0052 | 0.0066 | 0.0055 | 0.43 |
| O i | 0.7146 | 0.8546 | 0.4405 | 0.0048 | 0.0052 | 0.0059 | 0.0053 | 0.42 |
| O i | 0.7660 | 0.3373 | 0.3906 | 0.0047 | 0.0051 | 0.0065 | 0.0054 | 0.43 |
| O i | 0.8174 | 0.6593 | 0.0452 | 0.0048 | 0.0053 | 0.0124 | 0.0075 | 0.59 |
| O i | 0.7626 | 0.9461 | 0.7252 | 0.0045 | 0.0053 | 0.0054 | 0.0051 | 0.40 |
| O i | 0.2673 | 0.8023 | 0.8605 | 0.0045 | 0.0050 | 0.0144 | 0.0080 | 0.63 |
| Mn i | 0.5050 | 0.1811 | 0.3434 | 0.0032 | 0.0035 | 0.0048 | 0.0038 | 0.30 |
| Mn i | 0.9875 | 0.3580 | 0.1700 | 0.0033 | 0.0038 | 0.0053 | 0.0041 | 0.33 |
| Ni g | 0.0000 | 0.5000 | 0.5000 | 0.0045 | 0.0059 | 0.0075 | 0.0060 | 0.47 |
| Ni b | 0.0000 | 0.0000 | 0.5000 | 0.0037 | 0.0042 | 0.0061 | 0.0047 | 0.37 |
| Hg i | 0.3422 | 0.8167 | 0.1078 | 0.0050 | 0.0076 | 0.0163 | 0.0096 | 0.76 |

| T (K) | Mean U of O | Mean U of Mn | Mean U of Ni | Mean U of Hg |
| --- | --- | --- | --- | --- |
| 0 | 0.0028 | 0.0013 | 0.0016 | 0.0013 |
| 100 | 0.0034 | 0.0018 | 0.0023 | 0.0034 |
| 200 | 0.0046 | 0.0028 | 0.0037 | 0.0065 |
| 300 | 0.0061 | 0.0040 | 0.0053 | 0.0096 |
| 400 | 0.0077 | 0.0052 | 0.0070 | 0.0128 |
| 600 | 0.0111 | 0.0076 | 0.0103 | 0.0191 |
| 900 | 0.0163 | 0.0113 | 0.0154 | 0.0287 |

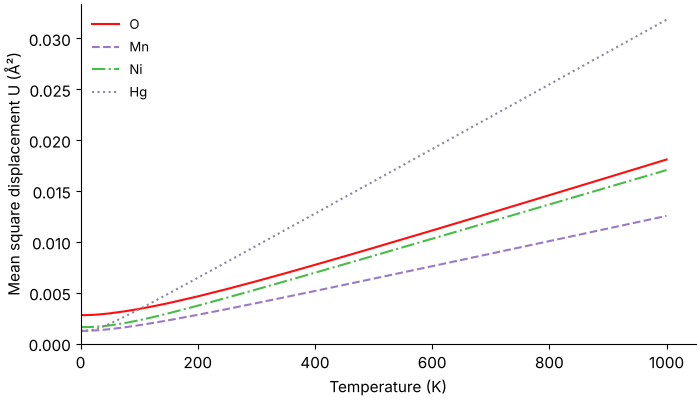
The harmonic mean square displacement along one direction in F1, averaged over directions and over each element's atoms. What remains at 0 K is zero-point motion.

#### The strongest X-ray line, worked through

For 1 −1 0, d = 3.2472 Å, so 2θ = 27.44° and sin θ/λ = 0.1540 per Å. Each element's sum is over its atoms in the calculated cell of 20, and holds their phases and thermal factors.

| Element | f (electrons) | Sum, real part | Imaginary part |
| --- | --- | --- | --- |
| O | 6.41 | −0.522 | 0.000 |
| Mn | 20.61 | −2.251 | 0.000 |
| Ni | 23.81 | 0.003 | 0.000 |
| Hg | 71.88 | −1.923 | 0.000 |

Adding f times each sum gives |F| = 187.9 electrons. The line's strength is |F|² times the number of equivalent reflections, 2, times the Lorentz and polarisation factor (1 + cos²2θ)/(sin²θ·cos θ) = 32.7. Neutrons have the same form without the factor 1 + cos²2θ.

#### Lines

From 2θ = 3.1° to 70°, 176 distinct reflections reach 1% of the strongest for X-rays or for neutrons. These are the 150 strongest. Reflections that overlap are listed apart.

| h k l | d (Å) | 2θ (°) | Equivalents | X-ray F (electrons) | X-ray strength (strongest = 100) | Neutron F (fm) | Neutron strength (strongest = 100) |
| --- | --- | --- | --- | --- | --- | --- | --- |
| 0 0 1 | 7.8626 | 11.24 | 2 | 58.1 | 60.0 | 5.0 | 3.8 |
| 0 1 0 | 5.5559 | 15.94 | 2 | 50.0 | 21.9 | 9.8 | 7.3 |
| 0 1 1 | 5.1222 | 17.30 | 2 | 21.2 | 3.3 | 17.6 | 19.8 |
| 1 0 0 | 4.7622 | 18.62 | 2 | 25.3 | 4.1 | 11.4 | 7.3 |
| 1 0 1 | 4.2572 | 20.85 | 2 | 134.2 | 90.8 | 47.3 | 100.0 |
| 1 1 0 | 4.1472 | 21.41 | 2 | 28.3 | 3.8 | 12.3 | 6.4 |
| 0 0 2 | 3.9313 | 22.60 | 2 | 36.8 | 5.8 | 29.1 | 32.3 |
| 1 0 −1 | 3.9114 | 22.72 | 2 | 10.5 | 0.5 | 20.6 | 16.1 |
| 0 1 2 | 3.6230 | 24.55 | 2 | 155.1 | 86.2 | 20.3 | 13.4 |
| 1 1 −1 | 3.3358 | 26.70 | 2 | 129.8 | 50.6 | 23.3 | 15.0 |
| 1 1 2 | 3.3015 | 26.99 | 2 | 148.9 | 65.1 | 13.1 | 4.7 |
| 1 −1 0 | 3.2472 | 27.44 | 2 | 187.9 | 100.0 | 19.0 | 9.5 |
| 1 0 2 | 3.1845 | 28.00 | 2 | 82.6 | 18.5 | 3.0 | 0.2 |
| −1 1 1 | 3.0766 | 29.00 | 2 | 120.9 | 36.8 | 22.6 | 12.1 |
| 1 −1 1 | 2.9313 | 30.47 | 2 | 99.1 | 22.3 | 15.4 | 5.1 |
| 0 1 −2 | 2.9110 | 30.69 | 2 | 112.1 | 28.0 | 20.9 | 9.3 |
| 1 0 −2 | 2.8990 | 30.82 | 2 | 130.4 | 37.6 | 34.5 | 25.2 |
| 0 2 1 | 2.8302 | 31.59 | 2 | 42.4 | 3.8 | 33.2 | 22.2 |
| 1 2 1 | 2.8044 | 31.89 | 2 | 107.7 | 23.8 | 8.4 | 1.4 |
| 0 2 0 | 2.7780 | 32.20 | 2 | 81.4 | 13.3 | 8.2 | 1.3 |
| 1 2 0 | 2.7019 | 33.13 | 2 | 186.7 | 65.9 | 35.1 | 22.7 |
| 0 0 3 | 2.6209 | 34.18 | 2 | 97.0 | 16.6 | 23.2 | 9.4 |
| 0 1 3 | 2.6117 | 34.31 | 2 | 114.4 | 23.0 | 2.4 | 0.1 |
| −1 1 2 | 2.5923 | 34.57 | 2 | 73.4 | 9.3 | 7.6 | 1.0 |
| 1 2 2 | 2.5848 | 34.68 | 2 | 91.0 | 14.2 | 26.8 | 12.2 |
| 0 2 2 | 2.5611 | 35.01 | 2 | 141.7 | 33.7 | 32.0 | 17.1 |
| 1 1 −2 | 2.5487 | 35.18 | 2 | 182.9 | 55.5 | 10.2 | 1.7 |
| 1 1 3 | 2.5232 | 35.55 | 2 | 127.5 | 26.4 | 38.5 | 24.0 |
| 0 2 −1 | 2.4495 | 36.66 | 2 | 176.0 | 47.0 | 49.9 | 38.1 |
| 2 1 1 | 2.4426 | 36.77 | 2 | 172.3 | 44.7 | 2.2 | 0.1 |
| 1 −1 2 | 2.4235 | 37.07 | 2 | 68.5 | 6.9 | 13.8 | 2.9 |
| 2 1 0 | 2.4107 | 37.27 | 2 | 138.9 | 28.2 | 27.8 | 11.5 |
| 1 0 3 | 2.3946 | 37.53 | 2 | 124.1 | 22.2 | 42.5 | 26.6 |
| 2 0 0 | 2.3811 | 37.75 | 2 | 6.3 | 0.1 | 66.3 | 63.7 |
| 1 2 −1 | 2.3625 | 38.06 | 2 | 31.6 | 1.4 | 73.6 | 77.4 |
| 2 0 −1 | 2.2209 | 40.59 | 2 | 148.4 | 26.7 | 28.4 | 10.3 |
| 1 2 3 | 2.2111 | 40.78 | 2 | 48.0 | 2.8 | 39.7 | 19.9 |
| 1 0 −3 | 2.2089 | 40.82 | 2 | 26.3 | 0.8 | 27.7 | 9.7 |
| 2 1 −1 | 2.1879 | 41.23 | 2 | 80.3 | 7.5 | 50.0 | 31.0 |
| 0 1 −3 | 2.1856 | 41.27 | 2 | 102.5 | 12.3 | 52.6 | 34.2 |
| 1 −2 0 | 2.1802 | 41.38 | 2 | 35.3 | 1.4 | 20.1 | 5.0 |
| −1 2 1 | 2.1784 | 41.42 | 2 | 105.7 | 12.9 | 50.7 | 31.6 |
| 0 2 3 | 2.1697 | 41.59 | 2 | 80.6 | 7.5 | 31.6 | 12.2 |
| 2 2 1 | 2.1435 | 42.12 | 2 | 133.4 | 19.8 | 39.7 | 18.8 |
| 2 0 2 | 2.1286 | 42.43 | 2 | 124.2 | 16.9 | 56.5 | 37.5 |
| −1 1 3 | 2.1113 | 42.80 | 2 | 63.4 | 4.3 | 15.1 | 2.7 |
| 2 2 0 | 2.0736 | 43.61 | 2 | 40.0 | 1.7 | 26.8 | 8.0 |
| 2 2 2 | 2.0625 | 43.86 | 2 | 35.6 | 1.3 | 41.2 | 18.9 |
| 0 2 −2 | 2.0580 | 43.96 | 2 | 103.5 | 10.8 | 11.6 | 1.5 |
| 1 −2 1 | 2.0312 | 44.57 | 2 | 110.5 | 12.0 | 59.9 | 38.7 |
| −1 2 2 | 2.0268 | 44.67 | 2 | 90.8 | 8.0 | 10.7 | 1.2 |
| 2 −1 0 | 2.0184 | 44.87 | 2 | 75.8 | 5.6 | 22.9 | 5.6 |
| 1 1 −3 | 1.9985 | 45.34 | 2 | 53.5 | 2.7 | 3.1 | 0.1 |
| 1 2 −2 | 1.9854 | 45.66 | 2 | 36.1 | 1.2 | 19.1 | 3.8 |
| 1 1 4 | 1.9812 | 45.76 | 2 | 66.1 | 4.0 | 68.6 | 48.5 |
| 2 1 3 | 1.9775 | 45.85 | 2 | 74.7 | 5.1 | 0.5 | 0.0 |
| 1 −1 3 | 1.9745 | 45.93 | 2 | 73.9 | 5.0 | 17.8 | 3.2 |
| 0 0 4 | 1.9657 | 46.14 | 2 | 107.7 | 10.5 | 9.2 | 0.9 |
| 1 3 1 | 1.9599 | 46.29 | 2 | 79.9 | 5.7 | 28.1 | 8.0 |
| −2 1 1 | 1.9560 | 46.38 | 2 | 31.3 | 0.9 | 48.4 | 23.7 |
| 2 0 −2 | 1.9557 | 46.39 | 2 | 115.0 | 11.9 | 6.6 | 0.4 |
| 2 −1 1 | 1.9540 | 46.43 | 2 | 138.6 | 17.2 | 17.5 | 3.1 |
| 1 3 2 | 1.9160 | 47.41 | 2 | 99.1 | 8.4 | 40.2 | 15.7 |
| 0 3 1 | 1.9022 | 47.78 | 2 | 87.7 | 6.4 | 30.3 | 8.8 |
| 1 3 0 | 1.8878 | 48.16 | 2 | 80.1 | 5.3 | 24.7 | 5.8 |
| 2 2 3 | 1.8737 | 48.55 | 2 | 145.9 | 17.2 | 51.1 | 24.4 |
| 2 0 3 | 1.8525 | 49.14 | 2 | 76.6 | 4.6 | 4.8 | 0.2 |
| 0 3 0 | 1.8520 | 49.16 | 2 | 115.7 | 10.5 | 23.6 | 5.1 |
| 1 2 4 | 1.8513 | 49.17 | 2 | 88.9 | 6.2 | 1.0 | 0.0 |
| 0 3 2 | 1.8458 | 49.33 | 2 | 70.0 | 3.8 | 11.4 | 1.2 |
| 0 2 4 | 1.8115 | 50.33 | 2 | 122.3 | 11.1 | 52.2 | 23.9 |
| 1 −2 2 | 1.8056 | 50.50 | 2 | 129.1 | 12.3 | 41.7 | 15.2 |
| −1 2 3 | 1.8004 | 50.66 | 2 | 105.3 | 8.1 | 51.2 | 22.8 |
| 2 −1 2 | 1.7940 | 50.86 | 2 | 96.3 | 6.7 | 20.4 | 3.6 |
| 1 3 3 | 1.7767 | 51.39 | 2 | 89.5 | 5.7 | 20.2 | 3.5 |
| 1 0 −4 | 1.7588 | 51.95 | 2 | 167.5 | 19.4 | 64.9 | 35.1 |
| −1 1 4 | 1.7350 | 52.72 | 2 | 188.5 | 23.8 | 48.8 | 19.4 |
| 0 1 −4 | 1.7328 | 52.79 | 2 | 92.4 | 5.7 | 21.8 | 3.9 |
| 0 2 −3 | 1.7203 | 53.20 | 2 | 84.8 | 4.7 | 26.1 | 5.5 |
| 2 3 2 | 1.7164 | 53.33 | 2 | 98.5 | 6.3 | 21.0 | 3.5 |
| 0 3 3 | 1.7074 | 53.64 | 2 | 5.9 | 0.0 | 59.7 | 28.2 |
| 2 1 4 | 1.6944 | 54.08 | 2 | 101.0 | 6.5 | 16.0 | 2.0 |
| 2 0 −3 | 1.6843 | 54.43 | 2 | 118.5 | 8.8 | 48.4 | 18.1 |
| 2 3 0 | 1.6717 | 54.88 | 2 | 78.6 | 3.8 | 19.5 | 2.9 |
| 2 2 −2 | 1.6679 | 55.01 | 2 | 100.6 | 6.2 | 51.4 | 20.0 |
| 1 2 −3 | 1.6653 | 55.10 | 2 | 76.6 | 3.6 | 42.1 | 13.4 |
| 3 1 1 | 1.6560 | 55.44 | 2 | 100.3 | 6.0 | 18.5 | 2.6 |
| 3 1 0 | 1.6347 | 56.23 | 2 | 44.8 | 1.2 | 29.1 | 6.2 |
| 1 −1 4 | 1.6328 | 56.30 | 2 | 91.9 | 4.9 | 37.9 | 10.5 |
| 2 3 3 | 1.6249 | 56.60 | 2 | 185.2 | 19.6 | 42.2 | 13.0 |
| 1 1 −4 | 1.6240 | 56.63 | 2 | 58.2 | 1.9 | 19.4 | 2.7 |
| 2 −2 0 | 1.6236 | 56.65 | 2 | 111.2 | 7.0 | 37.3 | 10.1 |
| 2 1 −3 | 1.6231 | 56.66 | 2 | 92.1 | 4.8 | 22.5 | 3.7 |
| −2 2 1 | 1.6121 | 57.09 | 2 | 85.5 | 4.1 | 4.2 | 0.1 |
| 3 1 2 | 1.6066 | 57.30 | 2 | 53.9 | 1.6 | 19.8 | 2.8 |
| 1 −3 0 | 1.5998 | 57.56 | 2 | 160.9 | 14.2 | 37.6 | 10.0 |
| 2 −1 3 | 1.5975 | 57.66 | 2 | 83.9 | 3.9 | 7.8 | 0.4 |
| 1 3 4 | 1.5940 | 57.80 | 2 | 0.9 | 0.0 | 23.1 | 3.7 |
| 2 0 4 | 1.5922 | 57.87 | 2 | 80.6 | 3.5 | 54.1 | 20.5 |
| 3 0 0 | 1.5874 | 58.06 | 2 | 131.4 | 9.3 | 31.7 | 7.0 |
| 3 0 1 | 1.5856 | 58.13 | 2 | 67.8 | 2.5 | 22.8 | 3.6 |
| −1 3 2 | 1.5755 | 58.54 | 2 | 76.4 | 3.1 | 2.0 | 0.0 |
| 1 −2 3 | 1.5744 | 58.58 | 2 | 93.4 | 4.6 | 4.6 | 0.1 |
| 0 0 5 | 1.5725 | 58.66 | 2 | 133.7 | 9.4 | 49.2 | 16.7 |
| −1 2 4 | 1.5696 | 58.78 | 2 | 4.0 | 0.0 | 23.4 | 3.7 |
| 3 2 2 | 1.5643 | 59.00 | 2 | 119.7 | 7.4 | 46.4 | 14.7 |
| 1 2 5 | 1.5592 | 59.21 | 2 | 219.1 | 24.7 | 61.8 | 25.9 |
| 2 3 −1 | 1.5512 | 59.55 | 2 | 123.5 | 7.8 | 4.0 | 0.1 |
| 1 3 −2 | 1.5463 | 59.76 | 2 | 104.5 | 5.5 | 9.8 | 0.6 |
| −2 2 2 | 1.5383 | 60.10 | 2 | 165.1 | 13.6 | 53.5 | 19.0 |
| 0 3 4 | 1.5341 | 60.28 | 2 | 98.2 | 4.8 | 3.1 | 0.1 |
| 3 0 −1 | 1.5280 | 60.55 | 2 | 70.9 | 2.5 | 17.5 | 2.0 |
| 0 2 5 | 1.5260 | 60.63 | 2 | 7.1 | 0.0 | 23.4 | 3.6 |
| 3 0 2 | 1.5232 | 60.76 | 2 | 38.1 | 0.7 | 21.0 | 2.9 |
| 1 −3 1 | 1.5194 | 60.92 | 2 | 123.8 | 7.4 | 26.1 | 4.4 |
| 3 2 3 | 1.4852 | 62.48 | 2 | 113.2 | 5.9 | 8.5 | 0.5 |
| −1 3 3 | 1.4785 | 62.80 | 2 | 93.7 | 4.0 | 20.6 | 2.6 |
| 1 4 1 | 1.4772 | 62.86 | 2 | 134.3 | 8.1 | 59.8 | 22.1 |
| 1 4 2 | 1.4746 | 62.98 | 2 | 120.1 | 6.5 | 43.1 | 11.5 |
| 3 2 −1 | 1.4607 | 63.66 | 2 | 218.3 | 20.9 | 76.5 | 35.6 |
| 0 2 −4 | 1.4555 | 63.91 | 2 | 149.8 | 9.8 | 61.8 | 23.1 |
| −1 1 5 | 1.4549 | 63.94 | 2 | 88.2 | 3.4 | 23.2 | 3.3 |
| 2 1 5 | 1.4536 | 64.00 | 2 | 123.4 | 6.6 | 5.1 | 0.2 |
| 3 −1 0 | 1.4370 | 64.83 | 2 | 0.1 | 0.0 | 33.4 | 6.6 |
| 0 1 −5 | 1.4299 | 65.19 | 2 | 92.1 | 3.5 | 21.7 | 2.8 |
| 3 0 −2 | 1.4255 | 65.42 | 2 | 65.9 | 1.8 | 33.5 | 6.6 |
| 0 4 1 | 1.4247 | 65.46 | 2 | 99.6 | 4.1 | 31.8 | 5.9 |
| −2 2 3 | 1.4246 | 65.47 | 2 | 85.4 | 3.0 | 47.3 | 13.1 |
| 3 3 1 | 1.4245 | 65.47 | 2 | 104.0 | 4.5 | 15.1 | 1.3 |
| 1 4 3 | 1.4230 | 65.55 | 2 | 85.7 | 3.0 | 7.1 | 0.3 |
| 3 0 3 | 1.4191 | 65.75 | 2 | 178.9 | 13.1 | 78.7 | 36.0 |
| 0 4 2 | 1.4151 | 65.96 | 2 | 89.6 | 3.3 | 3.7 | 0.1 |
| −2 1 4 | 1.4097 | 66.24 | 2 | 97.5 | 3.8 | 21.1 | 2.6 |
| −3 1 1 | 1.4068 | 66.40 | 2 | 84.0 | 2.8 | 21.9 | 2.8 |
| 2 3 −2 | 1.4063 | 66.43 | 2 | 105.4 | 4.4 | 22.2 | 2.8 |
| 2 4 2 | 1.4022 | 66.64 | 2 | 51.2 | 1.0 | 23.2 | 3.1 |
| 2 1 −4 | 1.3956 | 67.00 | 2 | 89.4 | 3.1 | 20.7 | 2.4 |
| 3 3 0 | 1.3824 | 67.73 | 2 | 47.4 | 0.9 | 33.7 | 6.3 |
| 1 −1 5 | 1.3788 | 67.93 | 2 | 86.1 | 2.8 | 13.6 | 1.0 |
| 3 2 4 | 1.3731 | 68.25 | 2 | 100.4 | 3.8 | 48.3 | 12.9 |
| 0 3 −3 | 1.3720 | 68.31 | 2 | 19.6 | 0.1 | 32.2 | 5.7 |
| 1 −2 4 | 1.3704 | 68.40 | 2 | 88.2 | 2.9 | 26.4 | 3.8 |
| 1 3 −3 | 1.3664 | 68.63 | 2 | 98.4 | 3.6 | 22.5 | 2.8 |
| 2 4 3 | 1.3640 | 68.77 | 2 | 24.4 | 0.2 | 34.0 | 6.3 |
| 0 4 3 | 1.3628 | 68.84 | 2 | 92.0 | 3.1 | 44.5 | 10.8 |
| 0 3 5 | 1.3620 | 68.89 | 2 | 129.4 | 6.2 | 22.9 | 2.9 |
| −1 3 4 | 1.3553 | 69.27 | 2 | 126.4 | 5.9 | 29.4 | 4.7 |
| 2 4 0 | 1.3510 | 69.53 | 2 | 104.7 | 4.0 | 50.0 | 13.5 |
| 0 1 6 | 1.3460 | 69.82 | 2 | 113.0 | 4.6 | 8.7 | 0.4 |
| 1 4 −1 | 1.3458 | 69.83 | 2 | 117.8 | 5.0 | 58.7 | 18.4 |

### Limits

As a test, six supercells were drawn from the harmonic phonons' own distribution of displacements, with zero-point motion. This is the rms force that the harmonic constants miss in them, as a share of the whole, at the first of 100, 300 and 600 K where it passes 40%. The test's supercell is smaller than the phonons', and has harmonic constants of its own. A large share need not shift an element's mean frequency much.

| T (K) | All atoms of F1 | O | Mn | Ni | Hg |
| --- | --- | --- | --- | --- | --- |
| 600 | 29% | 29% | 26% | 36% | 44% |

Texture, absorption, anomalous scattering and diffuse scattering are left out. Each ordering is periodic, so lines that come only from its order would be weaker, broader or absent in a disordered sample. The neutron pattern is the nuclei's alone, with no magnetic lines. Neutrons are strongly absorbed by natural Hg, and that absorption is left out. For Hg in F1 44% of the rms force isn't harmonic at 600 K, so that element's motion is rough from there. No separate long-range electric term is added to the phonons, so the splitting of longitudinal from transverse optical modes is missing at Γ and rough near it. Fluorescence from Mn would raise the background at this wavelength (copper Kα₁).

## Local structure and the atoms' vibrations of polymorph F1

The phonons here are calculated in the learned interatomic potential that was used for the structure search.

Total scattering and X-ray absorption fine structure see distances between atoms, blurred by vibration. Neighbours tend to move together, so the blur is less than their separate motions would give. For two atoms joined by the unit vector d, the mean square relative displacement is σ² = d·U₁·d + d·U₂·d − 2⟨(d·u₁)(d·u₂)⟩, where U is an atom's own mean square displacement and the last term is summed over all the phonons with their phases.

Polymorph F1's values are those of ordering F1-1 (P-1, 20 atoms) alone. It stands for 100% of the weight at 300 K, which is its own and that of any other orderings that weren't calculated and are assigned to it. It is periodic, so disorder among the sites isn't included.

### Polymorph F1

The phonons are the learned potential's, from a supercell of 3480 atoms and a mesh of 12×10×8 wave vectors. Distances are those of its static structure, with no thermal expansion.

#### Near contacts

Each row is a set of contacts that symmetry makes equal, in the first shell of its two elements. Two elements are listed if their shortest distance is within 1.25 times the larger of their nearest-neighbour distances. A shell ends at the widest gap in their distances that begins within 1.35 times the shortest. σ² is in Å². The last column is the share of the two atoms' separate motion at 300 K that their moving together removes.

| Pair | Length (Å) | In the primitive cell | σ² at 20 K | σ² at 100 K | σ² at 200 K | σ² at 300 K | σ² at 450 K | σ² at 600 K | Correlation |
| --- | --- | --- | --- | --- | --- | --- | --- | --- | --- |
| Mn–O | 1.848 | 2 | 0.0024 | 0.0024 | 0.0026 | 0.0029 | 0.0035 | 0.0043 | 70% |
| Mn–O | 1.859 | 2 | 0.0024 | 0.0024 | 0.0025 | 0.0028 | 0.0035 | 0.0043 | 66% |
| Mn–O | 1.861 | 2 | 0.0024 | 0.0024 | 0.0026 | 0.0029 | 0.0035 | 0.0043 | 70% |
| Mn–O | 1.884 | 2 | 0.0026 | 0.0026 | 0.0028 | 0.0032 | 0.0040 | 0.0050 | 64% |
| Mn–O | 1.903 | 2 | 0.0026 | 0.0027 | 0.0028 | 0.0033 | 0.0041 | 0.0051 | 65% |
| Mn–O | 1.908 | 2 | 0.0026 | 0.0026 | 0.0028 | 0.0032 | 0.0040 | 0.0049 | 61% |
| Mn–O | 1.909 | 2 | 0.0026 | 0.0027 | 0.0029 | 0.0033 | 0.0041 | 0.0051 | 61% |
| Mn–O | 1.923 | 2 | 0.0028 | 0.0028 | 0.0031 | 0.0036 | 0.0045 | 0.0057 | 57% |
| Mn–O | 1.933 | 2 | 0.0028 | 0.0029 | 0.0032 | 0.0037 | 0.0048 | 0.0060 | 60% |
| Mn–O | 1.936 | 2 | 0.0028 | 0.0028 | 0.0031 | 0.0036 | 0.0046 | 0.0057 | 62% |
| Mn–O | 1.937 | 2 | 0.0028 | 0.0029 | 0.0031 | 0.0036 | 0.0046 | 0.0058 | 58% |
| Mn–O | 1.939 | 2 | 0.0027 | 0.0028 | 0.0030 | 0.0035 | 0.0044 | 0.0055 | 64% |
| Ni–O | 2.022 | 2 | 0.0032 | 0.0033 | 0.0037 | 0.0044 | 0.0058 | 0.0074 | 56% |
| Ni–O | 2.030 | 2 | 0.0033 | 0.0034 | 0.0040 | 0.0048 | 0.0064 | 0.0082 | 56% |
| Ni–O | 2.037 | 2 | 0.0032 | 0.0033 | 0.0038 | 0.0046 | 0.0061 | 0.0077 | 53% |
| Ni–O | 2.041 | 2 | 0.0034 | 0.0035 | 0.0040 | 0.0048 | 0.0064 | 0.0082 | 57% |
| Ni–O | 2.143 | 2 | 0.0040 | 0.0045 | 0.0061 | 0.0080 | 0.0112 | 0.0145 | 28% |
| Ni–O | 2.146 | 2 | 0.0040 | 0.0045 | 0.0061 | 0.0081 | 0.0113 | 0.0147 | 30% |
| Hg–O | 2.114 | 2 | 0.0022 | 0.0024 | 0.0029 | 0.0035 | 0.0046 | 0.0059 | 65% |
| Hg–O | 2.141 | 2 | 0.0024 | 0.0029 | 0.0039 | 0.0051 | 0.0070 | 0.0090 | 60% |
| Hg–O | 2.245 | 2 | 0.0027 | 0.0033 | 0.0045 | 0.0059 | 0.0082 | 0.0107 | 53% |
| Hg–O | 2.273 | 2 | 0.0032 | 0.0044 | 0.0066 | 0.0090 | 0.0128 | 0.0167 | 53% |

Where a shell is narrow, a measurement sees its thermal σ² and the static variance of its lengths added together. By kind, and split at any gap of over 0.2 Å, these are:

| Pair | Contacts in the primitive cell | Mean length (Å) | Static variance (Å²) | Thermal σ² at 20 K (Å²) | At 300 K | Range of lengths (Å) | Range of σ² at 300 K |
| --- | --- | --- | --- | --- | --- | --- | --- |
| Mn–O | 24 | 1.903 | 0.0010 | 0.0026 | 0.0033 | 1.848 to 1.939 | 0.0028 to 0.0037 |
| Ni–O | 12 | 2.070 | 0.0028 | 0.0035 | 0.0058 | 2.022 to 2.146 | 0.0044 to 0.0081 |
| Hg–O | 8 | 2.193 | 0.0045 | 0.0026 | 0.0059 | 2.114 to 2.273 | 0.0035 to 0.0090 |

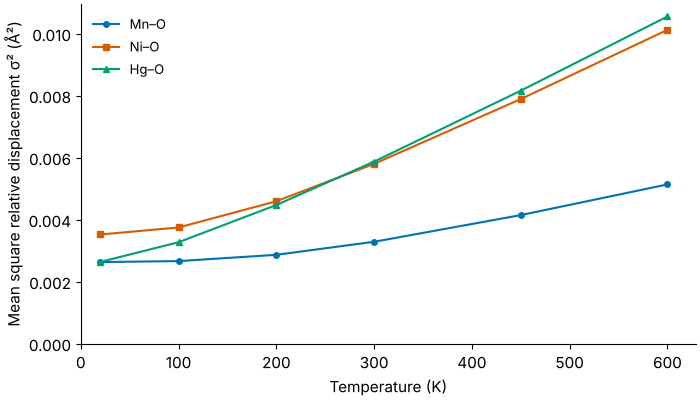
The mean σ² of each kind of near contact in F1. A stiff bond has a small value that rises slowly.

#### Pair distribution

Every pair within 13.5 Å adds a Gaussian of variance σ² at its distance. With ρᵢⱼ(r) the pairs of two elements per Å and per atom, each counted from both of its atoms, ρ the atoms per Å³ and w an element's weight, G(r) = Σ wᵢ·wⱼ·ρᵢⱼ(r)/(⟨w⟩²·r) − 4πr·ρ. Here ρ = 1/11.034. For X-rays w is taken as the atomic number, and for neutrons it is the natural element's scattering length in pymatgen's table. That length is negative for Mn, whose pairs with the other elements give negative peaks. At 300 K, in 1/Å²:

| r (Å) | X-rays | neutrons |
| --- | --- | --- |
| 1.20 | −1.37 | −1.37 |
| 1.30 | −1.48 | −1.48 |
| 1.40 | −1.59 | −1.59 |
| 1.50 | −1.71 | −1.71 |
| 1.60 | −1.82 | −1.82 |
| 1.70 | −1.91 | −1.98 |
| 1.80 | −0.91 | −4.09 |
| 1.90 | 1.62 | −7.66 |
| 2.00 | 0.43 | 1.63 |
| 2.10 | 0.62 | 6.10 |
| 2.20 | −0.20 | 2.98 |
| 2.30 | −1.38 | 0.15 |
| 2.40 | −2.28 | −0.83 |
| 2.50 | −2.56 | −0.53 |
| 2.60 | −2.55 | 0.42 |
| 2.70 | −2.10 | 1.28 |
| 2.80 | −0.97 | 1.69 |
| 2.90 | 1.57 | 1.46 |
| 3.00 | 1.78 | −0.31 |
| 3.10 | 0.36 | 0.04 |
| 3.20 | −0.89 | 0.47 |
| 3.30 | −0.69 | 0.37 |
| 3.40 | 1.19 | −0.39 |
| 3.50 | 4.45 | −2.16 |
| 3.60 | 6.29 | −1.61 |
| 3.70 | 4.29 | 0.89 |
| 3.80 | 0.16 | 1.16 |
| 3.90 | −1.74 | −1.17 |
| 4.00 | −2.05 | −2.73 |
| 4.10 | −2.57 | −3.39 |
| 4.20 | −2.44 | −2.78 |
| 4.30 | −1.08 | −1.29 |
| 4.40 | 0.33 | 0.94 |
| 4.50 | 0.89 | 2.99 |
| 4.60 | 0.46 | 2.09 |
| 4.70 | 0.02 | −0.88 |
| 4.80 | −0.47 | −0.99 |
| 4.90 | 0.08 | 1.17 |
| 5.00 | 0.26 | 1.93 |
| 5.10 | −0.52 | 0.99 |
| 5.20 | −0.67 | 0.63 |
| 5.30 | −0.26 | 1.02 |
| 5.40 | 0.05 | 2.50 |
| 5.50 | 0.73 | 3.75 |
| 5.60 | −0.14 | 1.37 |
| 5.70 | −1.51 | −1.86 |
| 5.80 | −0.56 | −1.60 |
| 5.90 | 0.74 | 0.24 |
| 6.00 | 0.48 | −0.73 |
| 6.10 | 0.33 | −1.87 |
| 6.20 | 0.22 | −1.79 |
| 6.30 | 0.67 | −0.64 |
| 6.40 | 1.07 | 1.17 |
| 6.50 | 1.21 | 1.96 |
| 6.60 | 0.83 | 0.74 |
| 6.70 | −0.22 | −0.47 |
| 6.80 | −0.87 | −1.26 |
| 6.90 | −1.57 | −2.09 |
| 7.00 | −2.64 | −1.39 |
| 7.10 | −2.86 | −0.82 |
| 7.20 | −2.05 | −0.73 |
| 7.30 | 0.17 | −0.26 |
| 7.40 | 2.18 | 1.25 |
| 7.50 | 2.16 | 3.01 |
| 7.60 | 0.62 | 2.75 |
| 7.70 | 0.33 | 0.18 |
| 7.80 | 0.52 | −1.23 |
| 7.90 | −0.30 | −1.75 |
| 8.00 | −0.13 | −2.01 |

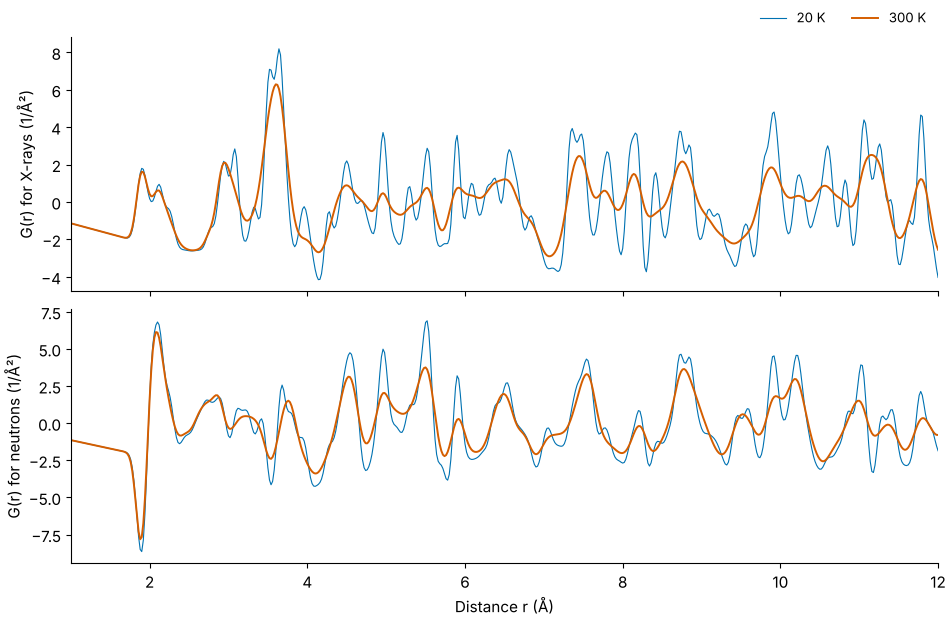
The reduced pair distribution function of F1 at 20 and 300 K, weighted for X-rays and for neutrons. The peaks' widths come from harmonic vibration alone, with no instrument's blur.

#### Kinetic energies and isotopes

An atom's kinetic energy K is half of its share of every mode's energy, and its mean force constant is its mass times its mean square angular frequency. K exceeds the classical 3kT/2 by an amount that, when hot, goes as the force constant over the mass, so among one element's sites the stiffest draws the heavy isotopes most. Modes too soft to count elsewhere are given their classical energy here. For a nominal isotope one unit heavier than the element's mean mass m, whether or not it has one, ln β = (K/kT − 3/2)/(m + 1), to first order in the mass. For the first site below at 300 K that is (55.373/25.852 − 1.5)/(16.00 + 1) = 37.76×10⁻³. Between two phases at equilibrium the difference of their 1000 ln β is the vibrational part of the fractionation, per thousand. In the heaviest elements the nucleus's size matters more.

| Element | Atoms | Nearest neighbour (Å) | K at 20 K (meV) | K at 300 K | K at 600 K | Force constant (N/m) | 1000 ln β at 300 K | At 600 K |
| --- | --- | --- | --- | --- | --- | --- | --- | --- |
| O | 2 | 1.903 | 44.715 | 55.373 | 86.483 | 233 | 37.76 | 10.16 |
| O | 2 | 1.909 | 42.817 | 54.087 | 85.746 | 213 | 34.84 | 9.32 |
| O | 2 | 1.923 | 41.859 | 53.489 | 85.413 | 204 | 33.48 | 8.94 |
| O | 2 | 1.848 | 41.161 | 53.866 | 85.719 | 213 | 34.33 | 9.29 |
| O | 2 | 1.908 | 46.965 | 56.938 | 87.396 | 257 | 41.32 | 11.20 |
| O | 2 | 1.859 | 43.066 | 55.514 | 86.710 | 240 | 38.08 | 10.42 |
| Mn | 2 | 1.859 | 30.849 | 47.908 | 82.394 | 431 | 6.31 | 1.67 |
| Mn | 2 | 1.848 | 31.208 | 48.219 | 82.572 | 447 | 6.53 | 1.73 |
| Ni | 1 | 2.030 | 17.810 | 41.910 | 79.161 | 151 | 2.03 | 0.52 |
| Ni | 1 | 2.022 | 22.444 | 43.721 | 80.114 | 241 | 3.20 | 0.83 |
| Hg | 2 | 2.114 | 8.166 | 39.631 | 77.995 | 141 | 0.16 | 0.04 |

### Limits

As a test, six supercells were drawn from the harmonic phonons' own distribution of displacements, with zero-point motion. This is the rms force that the harmonic constants miss in them, as a share of the whole, at the first of 100, 300 and 600 K where it passes 40%. The test's supercell is smaller than the phonons', and has harmonic constants of its own. A large share need not shift an element's mean frequency much.

| T (K) | All atoms of F1 | O | Mn | Ni | Hg |
| --- | --- | --- | --- | --- | --- |
| 600 | 29% | 29% | 26% | 36% | 44% |

The motion is harmonic, so the peaks are symmetric. These values have no error bar of their own. The potential has no spins, so magnetic order, its heat capacity and its coupling to the lattice are left out. For Hg in F1 44% of the rms force isn't harmonic at 600 K, so that element's motion is rough from there. No separate long-range electric term is added to the phonons, so the splitting of longitudinal from transverse optical modes is missing at Γ and rough near it. Neutrons are strongly absorbed by natural Hg, and that absorption is left out.

## Optical properties of Mn2NiHgO6 in polymorph F1

Values are for ordering F1-1 (P-1) alone. It stands for 100% of this polymorph's weight at 300 K, which includes any orderings that have no DFT of their own.

#### Set-up

The cell has 20 atoms, and these vectors in Å, which fix the axes x, y and z and all fractional coordinates: a₁ = (4.9515, -0.0003, -0.0047); a₂ = (1.6631, 5.6666, 0.0102); a₃ = (1.3440, 1.8727, 7.8573). The ground state is that of r²SCAN+rVV10 in VASP, at 600 eV on a 5×4×3 mesh, with 208 valence electrons. A Hubbard U − J of 1.8 eV on the d shell of Mn and 3.2 eV on the d shell of Ni is added, as calculated in VASP for this composition, chosen within the range tried to match HSE06's moment, and the structure is kept as it was relaxed, without a U and with the relaxation's own spins. The spins are in the lowest collinear order that was found for a cell of 20 atoms, with opposed sublattices.

```
       N       E                     dE             d eps       ncg     rms          rms(c)
DAV:   1     0.651872478650E+04    0.65187E+04   -0.10131E+05 24592   0.403E+03
DAV:   2     0.146932317731E+04   -0.50494E+04   -0.46759E+04 23448   0.161E+03
DAV:   3    -0.131818683224E+02   -0.14825E+04   -0.14003E+04 30256   0.984E+02
DAV:   4    -0.294164956746E+03   -0.28098E+03   -0.24442E+03 31384   0.488E+02
DAV:   5    -0.374713633454E+03   -0.80549E+02   -0.71460E+02 31728   0.342E+02
DAV:   6    -0.397190828874E+03   -0.22477E+02   -0.21211E+02 31712   0.204E+02    0.769E+01
DAV:   7    -0.280614391995E+03    0.11658E+03   -0.29575E+02 29352   0.326E+02    0.496E+01
DAV:   8    -0.275947719232E+03    0.46667E+01   -0.56428E+01 29192   0.248E+02    0.370E+01
DAV:   9    -0.276712853390E+03   -0.76513E+00   -0.24048E+01 31016   0.115E+02    0.256E+01
DAV:  10    -0.278686654215E+03   -0.19738E+01   -0.47591E+00 31256   0.543E+01    0.204E+01
DAV:  11    -0.279355251856E+03   -0.66860E+00   -0.37188E+00 29256   0.573E+01    0.882E+00
DAV:  12    -0.279884608878E+03   -0.52936E+00   -0.17873E+00 30960   0.368E+01    0.487E+00
DAV:  13    -0.279893757453E+03   -0.91486E-02   -0.30471E-01 31456   0.112E+01    0.175E+00
DAV:  14    -0.279863408600E+03    0.30349E-01   -0.74420E-02 29520   0.102E+01    0.137E+00
DAV:  15    -0.279867063231E+03   -0.36546E-02   -0.56496E-02 31336   0.503E+00    0.541E-01
DAV:  16    -0.279865889897E+03    0.11733E-02   -0.15509E-02 30248   0.277E+00    0.483E-01
DAV:  17    -0.279866263162E+03   -0.37327E-03   -0.45354E-03 30352   0.342E+00    0.129E-01
DAV:  18    -0.279866471954E+03   -0.20879E-03   -0.20215E-03 30992   0.781E-01    0.110E-01
DAV:  19    -0.279866594052E+03   -0.12210E-03   -0.31381E-04 28480   0.495E-01    0.903E-02
DAV:  20    -0.279866730473E+03   -0.13642E-03   -0.21381E-04 27296   0.440E-01    0.429E-02
DAV:  21    -0.279866814241E+03   -0.83768E-04   -0.69901E-05 19576   0.327E-01    0.274E-02
DAV:  22    -0.279866846358E+03   -0.32118E-04   -0.28670E-05 15904   0.152E-01    0.243E-02
DAV:  23    -0.279866882492E+03   -0.36134E-04   -0.19150E-05 14800   0.159E-01    0.199E-02
DAV:  24    -0.279866927194E+03   -0.44702E-04   -0.35168E-05 14840   0.256E-01    0.131E-02
DAV:  25    -0.279866953624E+03   -0.26431E-04   -0.25715E-05 15040   0.237E-01    0.114E-02
DAV:  26    -0.279866962735E+03   -0.91102E-05   -0.27704E-05 15216   0.224E-01    0.983E-03
DAV:  27    -0.279866966374E+03   -0.36390E-05   -0.36260E-05 13576   0.102E-01
   1 F= -.27986697E+03 E0= -.27986697E+03  d E =-.281090E-25  mag=    12.0000
```

Its density was then held while many empty bands were found on other meshes. ε₂ is the sum of the squared dipoles of all the vertical transitions at each energy, broadened by Gaussians of 0.1 eV, since tetrahedra need too much memory in so large a cell. This treats electrons and holes as independent, so it has no excitons, no local fields and no transitions that need a phonon. These are the optical run's main settings.

```
ENCUT = 600
NBANDS = 187
ISMEAR = 0
SIGMA = 0.1
ISPIN = 2
LDAU = True
LDAUL = -1 2 2 -1
LDAUU = 0.0 1.8 3.2 0.0
METAGGA = R2SCAN
LUSE_VDW = True
BPARAM = 11.95
CPARAM = 0.0093
ICHARG = 11
LOPTICS = True
OMEGAMAX = 120
NEDOS = 12001
CSHIFT = 1e-06
```

#### Convergence

On the 4×4×2 mesh VASP's real part begins with the static tensor:

```
  frequency dependent      REAL DIELECTRIC FUNCTION (independent particle, no local field effects) density-density
     E(ev)        X           Y           Z
    0.000000    6.920486    6.640491    6.984272
```

On the 5×5×3 mesh VASP's real part begins with the static tensor:

```
  frequency dependent      REAL DIELECTRIC FUNCTION (independent particle, no local field effects) density-density
     E(ev)        X           Y           Z
    0.000000    6.913106    6.636536    6.979918
```

| Mesh | Distinct points | Bands | Complete to (eV) | Least direct gap (eV) | ε₁(0) along x | Along y | Along z | Mean |
| --- | --- | --- | --- | --- | --- | --- | --- | --- |
| 4×4×2 | 20 | 192 | 28.38 | 1.770 | 6.919 | 6.639 | 6.983 | 6.847 |
| 5×5×3 | 38 | 192 | 28.16 | 1.736 | 6.911 | 6.635 | 6.978 | 6.841 |

A run is complete up to its top band's lowest level, measured from the valence top. VASP rounds the number of bands up to suit its processors, so two meshes can have unlike numbers. The finer mesh is the one used from here on. As a check, the static limit was also summed directly from the dipoles at the mesh's points, as ε = 1 + (8π e²/V) Σ w r²/ΔE, where r² is the squared dipole as a mean over x, y and z, with e² = 14.400 eV Å, V = 220.39 Å³ and w each point's weight with its spins. That gives 6.841, against 6.843 from VASP. Up to 26 eV, where both runs are complete, this sum is 6.728 on the coarser mesh and 6.723 on the finer. The table shows how this sum and the oscillator strengths build up with the transitions' energy.

| Up to (eV) | ε₁(0) so far | Electrons' worth of strength |
| --- | --- | --- |
| 2 | 1.018 | 0.01 |
| 3 | 1.837 | 0.90 |
| 4 | 3.097 | 3.36 |
| 5 | 4.135 | 6.69 |
| 6 | 4.810 | 9.92 |
| 7 | 5.212 | 12.60 |
| 8 | 5.462 | 14.83 |
| 9 | 5.655 | 17.05 |
| 10 | 5.789 | 18.98 |
| 12 | 5.975 | 22.54 |
| 14 | 6.127 | 26.65 |
| 16 | 6.266 | 31.66 |
| 18 | 6.404 | 38.02 |
| 20 | 6.517 | 44.49 |
| 22 | 6.602 | 50.52 |
| 24 | 6.671 | 56.31 |
| 26 | 6.723 | 61.46 |
| 28 | 6.760 | 65.73 |
| 30 | 6.786 | 69.28 |
| all | 6.841 | 87.63 |

A complete set of bands would give about the cell's 208 electrons, so 120 are missing, all in transitions above 28.16 eV. One electron's strength at the energy ΔE adds (4π e² ħ²/mV)/ΔE² = 6.26 eV²/ΔE² to the static permittivity. So the permittivity here is too low, by at most 120 × 6.26/28.16² = 0.95, and by less as far as those transitions lie higher.

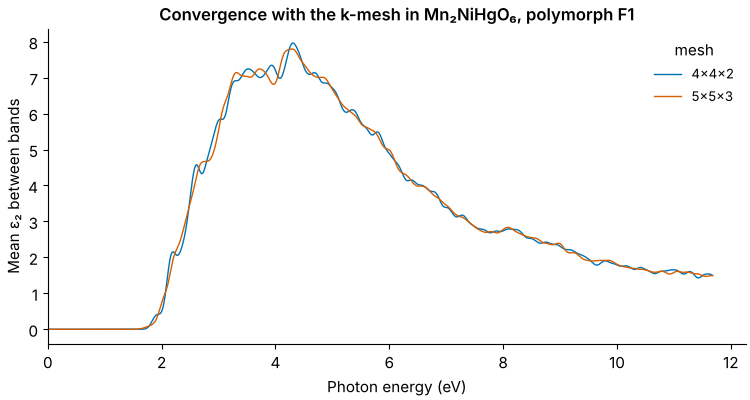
The mean ε₂ of transitions between bands on each k-mesh, as calculated, with no shift and no further smoothing.

#### The gap

The band edges were sought on the finer mesh and in a further run at the held density, at Γ and at the points where the band edges lay without a U. These are VASP's levels in eV round the gap, where the edges and the least direct gap lie.

```
 spin component 2
 k-point     4 :       0.0000    0.0000    0.0000
  band No.  band energies     occupation
     97       4.3568      1.00000
     98       4.6064      1.00000
     99       6.7777      0.00000
    100       7.4227      0.00000
 spin component 1
 k-point     3 :       0.4000    0.5000    0.3333
  band No.  band energies     occupation
    109       4.2856      1.00000
    110       4.4549      1.00000
    111       6.1492      0.00000
    112       6.5122      0.00000
```

So r²SCAN+rVV10+U has the valence top at Γ, spin 2 and the conduction bottom at (0.4, 0.5, 0.333), spin 1, and its gap is 6.1492 − 4.6064 = 1.543 eV. The least direct gap is 1.694 eV, at (0.4, 0.5, 0.333), spin 1.

A semilocal functional tends to make gaps too narrow, so the levels were calculated again in the hybrid HSE06, with no U. A gap needs fewer k-points than a spectrum does. It was run at 500 eV on a 3×3×2 mesh, with the points where the band edges lay without a U added at no weight where the mesh lacks them. r²SCAN+U was run first with the same settings and no rVV10, to give the starting orbitals and a gap to compare with.

```
 spin component 1
 k-point     1 :       0.0000    0.0000    0.0000
  band No.  band energies     occupation
    109       4.3744      1.00000
    110       4.4581      1.00000
    111       6.6915      0.00000
    112       6.8683      0.00000
 k-point     2 :       0.3333    0.0000    0.0000
  band No.  band energies     occupation
    109       4.2679      1.00000
    110       4.5331      1.00000
    111       6.6941      0.00000
    112       6.8817      0.00000
 k-point     3 :       0.0000    0.3333    0.0000
  band No.  band energies     occupation
    109       4.2884      1.00000
    110       4.4456      1.00000
    111       6.7225      0.00000
    112       6.8285      0.00000
 k-point     4 :       0.3333    0.3333    0.0000
  band No.  band energies     occupation
    109       4.2313      1.00000
    110       4.4652      1.00000
    111       6.3868      0.00000
    112       6.7179      0.00000
 k-point     5 :      -0.3333    0.3333    0.0000
  band No.  band energies     occupation
    109       4.2401      1.00000
    110       4.4142      1.00000
    111       6.5508      0.00000
    112       6.7004      0.00000
 k-point     6 :       0.0000    0.0000    0.5000
  band No.  band energies     occupation
    109       4.3918      1.00000
    110       4.5170      1.00000
    111       6.7101      0.00000
    112       6.9700      0.00000
 k-point     7 :       0.3333    0.0000    0.5000
  band No.  band energies     occupation
    109       4.2470      1.00000
    110       4.4764      1.00000
    111       6.5978      0.00000
    112       6.9300      0.00000
 k-point     8 :       0.0000    0.3333    0.5000
  band No.  band energies     occupation
    109       4.2677      1.00000
    110       4.4499      1.00000
    111       6.6481      0.00000
    112       6.8228      0.00000
 k-point     9 :       0.3333    0.3333    0.5000
  band No.  band energies     occupation
    109       4.2664      1.00000
    110       4.4891      1.00000
    111       6.3289      0.00000
    112       6.5924      0.00000
 k-point    10 :      -0.3333    0.3333    0.5000
  band No.  band energies     occupation
    109       4.2891      1.00000
    110       4.4106      1.00000
    111       6.4421      0.00000
    112       6.7628      0.00000
 k-point    11 :       0.4000    0.0000    0.0000
  band No.  band energies     occupation
    109       4.2345      1.00000
    110       4.5461      1.00000
    111       6.7018      0.00000
    112       6.8801      0.00000
 k-point    12 :       0.4000    0.5000    0.3333
  band No.  band energies     occupation
    109       4.3014      1.00000
    110       4.4706      1.00000
    111       6.1687      0.00000
    112       6.5305      0.00000
 spin component 2
 k-point     1 :       0.0000    0.0000    0.0000
  band No.  band energies     occupation
     97       4.3725      1.00000
     98       4.6229      1.00000
     99       6.8099      0.00000
    100       7.4477      0.00000
 k-point     2 :       0.3333    0.0000    0.0000
  band No.  band energies     occupation
     97       4.3287      1.00000
     98       4.5515      1.00000
     99       6.9167      0.00000
    100       7.4410      0.00000
 k-point     3 :       0.0000    0.3333    0.0000
  band No.  band energies     occupation
     97       4.3933      1.00000
     98       4.4055      1.00000
     99       7.3139      0.00000
    100       7.4805      0.00000
 k-point     4 :       0.3333    0.3333    0.0000
  band No.  band energies     occupation
     97       4.2899      1.00000
     98       4.4219      1.00000
     99       6.9821      0.00000
    100       7.5328      0.00000
 k-point     5 :      -0.3333    0.3333    0.0000
  band No.  band energies     occupation
     97       4.3165      1.00000
     98       4.4238      1.00000
     99       7.1942      0.00000
    100       7.4279      0.00000
 k-point     6 :       0.0000    0.0000    0.5000
  band No.  band energies     occupation
     97       4.2916      1.00000
     98       4.6213      1.00000
     99       6.9928      0.00000
    100       7.4440      0.00000
 k-point     7 :       0.3333    0.0000    0.5000
  band No.  band energies     occupation
     97       4.3188      1.00000
     98       4.5884      1.00000
     99       6.8707      0.00000
    100       7.4156      0.00000
 k-point     8 :       0.0000    0.3333    0.5000
  band No.  band energies     occupation
     97       4.3832      1.00000
     98       4.4568      1.00000
     99       7.1749      0.00000
    100       7.4518      0.00000
 k-point     9 :       0.3333    0.3333    0.5000
  band No.  band energies     occupation
     97       4.2439      1.00000
     98       4.3766      1.00000
     99       6.9367      0.00000
    100       7.4577      0.00000
 k-point    10 :      -0.3333    0.3333    0.5000
  band No.  band energies     occupation
     97       4.2996      1.00000
     98       4.4003      1.00000
     99       7.1569      0.00000
    100       7.4935      0.00000
 k-point    11 :       0.4000    0.0000    0.0000
  band No.  band energies     occupation
     97       4.3402      1.00000
     98       4.5516      1.00000
     99       6.9277      0.00000
    100       7.4075      0.00000
 k-point    12 :       0.4000    0.5000    0.3333
  band No.  band energies     occupation
     97       4.2519      1.00000
     98       4.3153      1.00000
     99       7.1396      0.00000
    100       7.3881      0.00000
```

Its gap is 6.1687 − 4.6229 = 1.546 eV, and its least direct gap among these few points 1.698 eV. The hybrid then took these settings and cycles.

```
ENCUT = 500
NBANDS = 124
ISPIN = 2
GGA = PE
LHFCALC = True
HFSCREEN = 0.20787
PRECFOCK = Fast
```

```
       N       E                     dE             d eps       ncg     rms          rms(c)
DAV:   1    -0.178628640126E+03   -0.17863E+03   -0.27827E+00 10560   0.307E+01    0.223E+00
DAV:   2    -0.178628113142E+03    0.52698E-03   -0.45945E-01 11676   0.125E+01    0.154E+00
DAV:   3    -0.178630980138E+03   -0.28670E-02   -0.83747E-02 10336   0.671E+00    0.125E+00
DAV:   4    -0.178630518254E+03    0.46188E-03   -0.54072E-02 10892   0.335E+00    0.970E-01
DAV:   5    -0.178628719824E+03    0.17984E-02   -0.11215E-02  7748   0.197E+00    0.725E-01
DAV:   6    -0.178629131887E+03   -0.41206E-03   -0.10813E-02  8532   0.115E+00    0.553E-01
DAV:   7    -0.178628882151E+03    0.24974E-03   -0.13702E-03  4952   0.111E+00    0.408E-01
DAV:   8    -0.178628758266E+03    0.12389E-03   -0.74491E-04  4076   0.550E-01
   1 F= -.17862876E+03 E0= -.17862876E+03  d E =-.120860E-86  mag=    12.0000
```

These are its levels at every point that was run.

```
 spin component 1
 k-point     1 :       0.0000    0.0000    0.0000
  band No.  band energies     occupation
    109       3.6968      1.00000
    110       3.7655      1.00000
    111       7.0227      0.00000
    112       7.2486      0.00000
 k-point     2 :       0.3333    0.0000    0.0000
  band No.  band energies     occupation
    109       3.4611      1.00000
    110       3.8648      1.00000
    111       6.9984      0.00000
    112       7.2394      0.00000
 k-point     3 :       0.0000    0.3333    0.0000
  band No.  band energies     occupation
    109       3.5981      1.00000
    110       3.6917      1.00000
    111       7.0451      0.00000
    112       7.1883      0.00000
 k-point     4 :       0.3333    0.3333    0.0000
  band No.  band energies     occupation
    109       3.5517      1.00000
    110       3.6888      1.00000
    111       6.6878      0.00000
    112       7.0634      0.00000
 k-point     5 :      -0.3333    0.3333    0.0000
  band No.  band energies     occupation
    109       3.5381      1.00000
    110       3.6160      1.00000
    111       6.8536      0.00000
    112       7.0261      0.00000
 k-point     6 :       0.0000    0.0000    0.5000
  band No.  band energies     occupation
    109       3.7181      1.00000
    110       3.8177      1.00000
    111       7.0656      0.00000
    112       7.3520      0.00000
 k-point     7 :       0.3333    0.0000    0.5000
  band No.  band energies     occupation
    109       3.6308      1.00000
    110       3.7281      1.00000
    111       6.9095      0.00000
    112       7.2727      0.00000
 k-point     8 :       0.0000    0.3333    0.5000
  band No.  band energies     occupation
    109       3.5626      1.00000
    110       3.6470      1.00000
    111       6.9804      0.00000
    112       7.1561      0.00000
 k-point     9 :       0.3333    0.3333    0.5000
  band No.  band energies     occupation
    109       3.5782      1.00000
    110       3.7448      1.00000
    111       6.6244      0.00000
    112       6.9041      0.00000
 k-point    10 :      -0.3333    0.3333    0.5000
  band No.  band energies     occupation
    109       3.6161      1.00000
    110       3.6603      1.00000
    111       6.7113      0.00000
    112       7.0832      0.00000
 k-point    11 :       0.4000    0.0000    0.0000
  band No.  band energies     occupation
    109       3.4544      1.00000
    110       3.8829      1.00000
    111       7.0187      0.00000
    112       7.2265      0.00000
 k-point    12 :       0.4000    0.5000    0.3333
  band No.  band energies     occupation
    109       3.5402      1.00000
    110       3.7076      1.00000
    111       6.4254      0.00000
    112       6.8323      0.00000
 spin component 2
 k-point     1 :       0.0000    0.0000    0.0000
  band No.  band energies     occupation
     97       3.7714      1.00000
     98       4.0127      1.00000
     99       7.0774      0.00000
    100       7.7054      0.00000
 k-point     2 :       0.3333    0.0000    0.0000
  band No.  band energies     occupation
     97       3.7332      1.00000
     98       3.9412      1.00000
     99       7.1984      0.00000
    100       7.7326      0.00000
 k-point     3 :       0.0000    0.3333    0.0000
  band No.  band energies     occupation
     97       3.7753      1.00000
     98       3.7954      1.00000
     99       7.5927      0.00000
    100       7.7530      0.00000
 k-point     4 :       0.3333    0.3333    0.0000
  band No.  band energies     occupation
     97       3.6790      1.00000
     98       3.8181      1.00000
     99       7.2562      0.00000
    100       7.7465      0.00000
 k-point     5 :      -0.3333    0.3333    0.0000
  band No.  band energies     occupation
     97       3.7009      1.00000
     98       3.8186      1.00000
     99       7.4925      0.00000
    100       7.7282      0.00000
 k-point     6 :       0.0000    0.0000    0.5000
  band No.  band energies     occupation
     97       3.6936      1.00000
     98       4.0109      1.00000
     99       7.2688      0.00000
    100       7.6956      0.00000
 k-point     7 :       0.3333    0.0000    0.5000
  band No.  band energies     occupation
     97       3.7142      1.00000
     98       3.9859      1.00000
     99       7.1324      0.00000
    100       7.6772      0.00000
 k-point     8 :       0.0000    0.3333    0.5000
  band No.  band energies     occupation
     97       3.7716      1.00000
     98       3.8431      1.00000
     99       7.4455      0.00000
    100       7.7206      0.00000
 k-point     9 :       0.3333    0.3333    0.5000
  band No.  band energies     occupation
     97       3.6414      1.00000
     98       3.7747      1.00000
     99       7.1897      0.00000
    100       7.6946      0.00000
 k-point    10 :      -0.3333    0.3333    0.5000
  band No.  band energies     occupation
     97       3.6945      1.00000
     98       3.7868      1.00000
     99       7.4577      0.00000
    100       7.7457      0.00000
 k-point    11 :       0.4000    0.0000    0.0000
  band No.  band energies     occupation
     97       3.7465      1.00000
     98       3.9414      1.00000
     99       7.2129      0.00000
    100       7.6974      0.00000
 k-point    12 :       0.4000    0.5000    0.3333
  band No.  band energies     occupation
     97       3.6497      1.00000
     98       3.7055      1.00000
     99       7.4124      0.00000
    100       7.6656      0.00000
```

The valence top lies at Γ in spin 2 and the conduction bottom at (0.4, 0.5, 0.333) in spin 1, so the gap is 6.4254 − 4.0127 = 2.413 eV. Among these points the least direct gap is 2.718 eV, at (0.4, 0.5, 0.333). At the same settings the hybrid thus changes the gap by +0.867 eV. Those settings, with no rVV10, a lower cutoff and fewer points, take the gap from r²SCAN+rVV10+U's 1.543 to 1.546 eV, which no error bar here covers. Against the gap of the spectrum's own bands, HSE06's lies 2.4127 − 1.5428 = 0.8699 eV higher. Moving all their empty levels up by that puts their least direct gap at 1.694 + 0.870 = 2.56 eV.

These are the gaps within each spin, from the levels of those two runs.

| Spin | r²SCAN+U (eV) | HSE06 (eV) | Change |
| --- | --- | --- | --- |
| 1 | 1.623 | 2.543 | +0.920 |
| 2 | 2.187 | 3.065 | +0.878 |

For an error bar both were run again on a 2×2×2 mesh. First r²SCAN+U, then HSE06:

```
 spin component 2
 k-point     1 :       0.0000    0.0000    0.0000
  band No.  band energies     occupation
     97       4.3801      1.00000
     98       4.6322      1.00000
     99       6.8085      0.00000
    100       7.4471      0.00000
 spin component 1
 k-point    10 :       0.4000    0.5000    0.3333
  band No.  band energies     occupation
    109       4.3025      1.00000
    110       4.4714      1.00000
    111       6.1667      0.00000
    112       6.5286      0.00000
```

```
 spin component 2
 k-point     1 :       0.0000    0.0000    0.0000
  band No.  band energies     occupation
     97       3.7727      1.00000
     98       4.0160      1.00000
     99       7.0803      0.00000
    100       7.7120      0.00000
 spin component 1
 k-point    10 :       0.4000    0.5000    0.3333
  band No.  band energies     occupation
    109       3.5406      1.00000
    110       3.7076      1.00000
    111       6.4317      0.00000
    112       6.8374      0.00000
```

Here the gaps are 6.1667 − 4.6322 = 1.534 eV and 6.4317 − 4.0160 = 2.416 eV, so the hybrid's change is +0.881 eV. HSE06's gaps on the two meshes differ by |2.4127 − 2.4157| = 0.0030 eV.

Spin–orbit coupling was left out, since without a U no p, d or f shell of arsenic or a heavier element makes up 5% of either band edge.

#### Which transitions are allowed

A transition's oscillator strength along an axis is f = ΔE |r|² / (ħ²/2m), with r the dipole between its two states, read from VASP's file WAVEDER. It is added up over degenerate levels, for one spin. ħ²/2m is 3.810 eV Å². Here and below, physical constants are CODATA's. V1 is the highest filled band and C1 the lowest empty one. Here a transition counts as allowed if f reaches 0.05 along some axis, as forbidden if it stays under 0.001, and as weak in between. These are the lowest at the points of the further run, among those from at most the 11 highest filled bands to at most the 7 lowest empty ones, with r²SCAN+rVV10+U's own energies.

At (0.4, 0.4, 0.333):

| ΔE (eV) | Spin | From | To | r² along x, y, z (Å²) | f along x | f along y | f along z | Kind |
| --- | --- | --- | --- | --- | --- | --- | --- | --- |
| 1.736 | 1 | V1 (O p 59%, Mn d 23% and Hg d 10%) | C1 (Mn d 61% and O p 22%) | 0.0014, 0.1733, 0.1523 | 0.0006 | 0.0790 | 0.0694 | allowed |
| 1.858 | 1 | V2 (O p 67% and Mn d 17%) | C1 (Mn d 61% and O p 22%) | 0.1296, 0.0083, 0.0775 | 0.0632 | 0.0040 | 0.0378 | allowed |
| 2.001 | 1 | V3 (O p 62%, Ni d 17% and Mn d 13%) | C1 (Mn d 61% and O p 22%) | 0.0023, 0.8838, 0.0035 | 0.0012 | 0.4641 | 0.0019 | allowed |
| 2.067 | 1 | V1 (O p 59%, Mn d 23% and Hg d 10%) | C2 (Mn d 59% and O p 28%) | 0.0728, 0.2046, 0.1795 | 0.0395 | 0.1110 | 0.0974 | allowed |
| 2.190 | 1 | V2 (O p 67% and Mn d 17%) | C2 (Mn d 59% and O p 28%) | 0.0097, 0.1638, 0.0498 | 0.0056 | 0.0941 | 0.0286 | allowed |
| 2.275 | 1 | V4 (O p 52% and Ni d 29%) | C1 (Mn d 61% and O p 22%) | 0.1475, 0.0732, 0.0037 | 0.0881 | 0.0437 | 0.0022 | allowed |
| 2.308 | 1 | V5 (O p 53%, Mn d 20% and Ni d 20%) | C1 (Mn d 61% and O p 22%) | 0.0155, 0.0008, 0.0419 | 0.0094 | 0.0005 | 0.0254 | weak |
| 2.332 | 1 | V3 (O p 62%, Ni d 17% and Mn d 13%) | C2 (Mn d 59% and O p 28%) | 0.4899, 0.0270, 0.0011 | 0.2999 | 0.0165 | 0.0007 | allowed |
| 2.452 | 1 | V6 (O p 42%, Ni d 29% and Mn d 16%) | C1 (Mn d 61% and O p 22%) | 0.0170, 0.2340, 0.0224 | 0.0109 | 0.1506 | 0.0144 | allowed |
| 2.469 | 1 | V1 (O p 59%, Mn d 23% and Hg d 10%) | C3 (Mn d 58% and O p 29%) | 0.0155, 0.0289, 0.0040 | 0.0101 | 0.0187 | 0.0026 | weak |
| 2.507 | 1 | V7 (O p 48%, Ni d 30% and Mn d 17%) | C1 (Mn d 61% and O p 22%) | 0.0802, 0.0374, 0.0309 | 0.0528 | 0.0246 | 0.0203 | allowed |
| 2.549 | 1 | V8 (O p 41%, Ni d 38% and Mn d 17%) | C1 (Mn d 61% and O p 22%) | 0.0000, 0.0011, 0.0018 | 0.0000 | 0.0007 | 0.0012 | weak |

At (0.4, 0, 0):

| ΔE (eV) | Spin | From | To | r² along x, y, z (Å²) | f along x | f along y | f along z | Kind |
| --- | --- | --- | --- | --- | --- | --- | --- | --- |
| 2.149 | 1 | V1 (O p 57%, Hg d 16% and Mn d 13%) | C1 (Mn d 62% and O p 25%) | 0.0226, 0.2601, 0.0478 | 0.0127 | 0.1467 | 0.0270 | allowed |
| 2.332 | 1 | V1 (O p 57%, Hg d 16% and Mn d 13%) | C2 (Mn d 58% and O p 30%) | 0.0129, 0.0163, 0.0962 | 0.0079 | 0.0100 | 0.0589 | allowed |
| 2.366 | 2 | V1 (O p 62% and Ni d 30%) | C1 (Mn d 57%, Hg s 21% and O p 13%) | 0.0052, 0.0011, 0.0269 | 0.0033 | 0.0007 | 0.0167 | weak |
| 2.421 | 1 | V1 (O p 57%, Hg d 16% and Mn d 13%) | C3 (Mn d 58% and O p 35%) | 0.0567, 0.1075, 0.1495 | 0.0361 | 0.0683 | 0.0950 | allowed |
| 2.462 | 1 | V2 (O p 64% and Mn d 21%) | C1 (Mn d 62% and O p 25%) | 0.1510, 0.0152, 0.0268 | 0.0976 | 0.0098 | 0.0173 | allowed |
| 2.574 | 1 | V3 (O p 73% and Mn d 15%) | C1 (Mn d 62% and O p 25%) | 0.0027, 0.0217, 0.0223 | 0.0018 | 0.0146 | 0.0151 | weak |
| 2.577 | 2 | V2 (O p 52% and Ni d 32%) | C1 (Mn d 57%, Hg s 21% and O p 13%) | 0.0199, 0.3796, 0.1216 | 0.0135 | 0.2567 | 0.0822 | allowed |
| 2.611 | 1 | V1 (O p 57%, Hg d 16% and Mn d 13%) | C4 (Mn d 56% and O p 36%) | 0.0273, 0.0001, 0.0093 | 0.0187 | 0.0001 | 0.0064 | weak |
| 2.645 | 1 | V2 (O p 64% and Mn d 21%) | C2 (Mn d 58% and O p 30%) | 0.0005, 0.0008, 0.0000 | 0.0003 | 0.0006 | 0.0000 | forbidden |
| 2.671 | 1 | V4 (O p 63%, Ni d 19% and Mn d 11%) | C1 (Mn d 62% and O p 25%) | 0.1618, 0.0092, 0.0141 | 0.1134 | 0.0064 | 0.0098 | allowed |
| 2.735 | 1 | V2 (O p 64% and Mn d 21%) | C3 (Mn d 58% and O p 35%) | 0.0102, 0.0619, 0.0042 | 0.0073 | 0.0444 | 0.0030 | weak |
| 2.758 | 1 | V3 (O p 73% and Mn d 15%) | C2 (Mn d 58% and O p 30%) | 0.1069, 0.0028, 0.0077 | 0.0774 | 0.0020 | 0.0056 | allowed |

At (0.4, 0.5, 0.333):

| ΔE (eV) | Spin | From | To | r² along x, y, z (Å²) | f along x | f along y | f along z | Kind |
| --- | --- | --- | --- | --- | --- | --- | --- | --- |
| 1.694 | 1 | V1 (O p 59% and Mn d 25%) | C1 (Mn d 60% and O p 23%) | 0.0000, 0.0362, 0.0689 | 0.0000 | 0.0161 | 0.0307 | weak |
| 1.864 | 1 | V2 (O p 67%, Mn d 17% and Hg d 11%) | C1 (Mn d 60% and O p 23%) | 0.0400, 0.0107, 0.0977 | 0.0196 | 0.0052 | 0.0478 | weak |
| 2.046 | 1 | V3 (O p 62%, Ni d 16% and Mn d 11%) | C1 (Mn d 60% and O p 23%) | 0.0484, 0.1582, 0.0080 | 0.0260 | 0.0849 | 0.0043 | allowed |
| 2.057 | 1 | V1 (O p 59% and Mn d 25%) | C2 (Mn d 59% and O p 28%) | 0.0353, 0.4053, 0.1704 | 0.0191 | 0.2188 | 0.0920 | allowed |
| 2.227 | 1 | V2 (O p 67%, Mn d 17% and Hg d 11%) | C2 (Mn d 59% and O p 28%) | 0.0604, 0.0590, 0.0068 | 0.0353 | 0.0345 | 0.0040 | weak |
| 2.237 | 1 | V4 (O p 56%, Ni d 20% and Mn d 14%) | C1 (Mn d 60% and O p 23%) | 0.0656, 0.3662, 0.0018 | 0.0385 | 0.2150 | 0.0010 | allowed |
| 2.274 | 1 | V5 (Ni d 42%, O p 38% and Mn d 15%) | C1 (Mn d 60% and O p 23%) | 0.0006, 0.1117, 0.0052 | 0.0003 | 0.0666 | 0.0031 | allowed |
| 2.388 | 1 | V6 (O p 53%, Ni d 21% and Mn d 17%) | C1 (Mn d 60% and O p 23%) | 0.0681, 0.0836, 0.0074 | 0.0427 | 0.0524 | 0.0046 | allowed |
| 2.409 | 1 | V3 (O p 62%, Ni d 16% and Mn d 11%) | C2 (Mn d 59% and O p 28%) | 0.4993, 0.0540, 0.0001 | 0.3157 | 0.0342 | 0.0000 | allowed |
| 2.413 | 1 | V1 (O p 59% and Mn d 25%) | C3 (Mn d 58% and O p 29%) | 0.0713, 0.0139, 0.0015 | 0.0452 | 0.0088 | 0.0010 | weak |
| 2.439 | 1 | V7 (O p 46%, Ni d 30% and Mn d 19%) | C1 (Mn d 60% and O p 23%) | 0.0466, 0.0254, 0.1185 | 0.0298 | 0.0163 | 0.0759 | allowed |
| 2.562 | 1 | V1 (O p 59% and Mn d 25%) | C4 (Mn d 62% and O p 29%) | 0.0559, 0.2161, 0.0258 | 0.0376 | 0.1453 | 0.0173 | allowed |

At Γ:

| ΔE (eV) | Spin | From | To | r² along x, y, z (Å²) | f along x | f along y | f along z | Kind |
| --- | --- | --- | --- | --- | --- | --- | --- | --- |
| 2.171 | 2 | V1 (O p 63% and Ni d 32%) | C1 (Mn d 46%, Hg s 21% and O p 17%) | 0.0000, 0.0000, 0.0000 | 0.0000 | 0.0000 | 0.0000 | forbidden |
| 2.230 | 1 | V1 (O p 63% and Mn d 25%) | C1 (Mn d 62% and O p 25%) | 0.0000, 0.0000, 0.0000 | 0.0000 | 0.0000 | 0.0000 | forbidden |
| 2.312 | 1 | V2 (O p 62% and Ni d 23%) | C1 (Mn d 62% and O p 25%) | 0.2735, 0.0017, 0.0065 | 0.1660 | 0.0010 | 0.0039 | allowed |
| 2.413 | 1 | V1 (O p 63% and Mn d 25%) | C2 (Mn d 62% and O p 31%) | 0.0000, 0.0000, 0.0000 | 0.0000 | 0.0000 | 0.0000 | forbidden |
| 2.421 | 2 | V2 (O p 57% and Ni d 33%) | C1 (Mn d 46%, Hg s 21% and O p 17%) | 0.0000, 0.0000, 0.0000 | 0.0000 | 0.0000 | 0.0000 | forbidden |
| 2.451 | 1 | V3 (O p 71% and Hg d 17%) | C1 (Mn d 62% and O p 25%) | 0.0000, 0.0000, 0.0000 | 0.0000 | 0.0000 | 0.0000 | forbidden |
| 2.495 | 1 | V2 (O p 62% and Ni d 23%) | C2 (Mn d 62% and O p 31%) | 0.4301, 0.5774, 0.0031 | 0.2817 | 0.3781 | 0.0020 | allowed |
| 2.572 | 1 | V1 (O p 63% and Mn d 25%) | C3 (Mn d 63% and O p 30%) | 0.0000, 0.0000, 0.0000 | 0.0000 | 0.0000 | 0.0000 | forbidden |
| 2.630 | 1 | V4 (O p 56%, Ni d 23% and Mn d 12%) | C1 (Mn d 62% and O p 25%) | 0.0526, 1.0930, 0.0495 | 0.0363 | 0.7546 | 0.0342 | allowed |
| 2.634 | 1 | V3 (O p 71% and Hg d 17%) | C2 (Mn d 62% and O p 31%) | 0.0000, 0.0000, 0.0000 | 0.0000 | 0.0000 | 0.0000 | forbidden |
| 2.635 | 1 | V1 (O p 63% and Mn d 25%) | C4 (Mn d 44% and O p 35%) | 0.2016, 0.0252, 0.0426 | 0.1394 | 0.0174 | 0.0294 | allowed |
| 2.654 | 1 | V2 (O p 62% and Ni d 23%) | C3 (Mn d 63% and O p 30%) | 0.0066, 0.2090, 0.0115 | 0.0046 | 0.1456 | 0.0080 | allowed |

The lowest transition, at (0.4, 0.5, 0.333), goes from O p 59% and Mn d 25% to Mn d 60% and O p 23%. It is weak, with f = 0.031 along z. The lowest allowed one at the points listed lies 0.042 eV higher, at (0.4, 0.4, 0.333).

#### The spectrum

These are rows of VASP's imaginary part, every 0.1 eV and then every 0.5, on the 5×5×3 mesh, from just under the gap, before any shift.

```
  frequency dependent IMAGINARY DIELECTRIC FUNCTION (independent particle, no local field effects) density-density
     E(ev)      X         Y         Z
    1.400000    0.000000    0.000001    0.000001
    1.500000    0.000003    0.000263    0.000234
    1.600000    0.000335    0.010822    0.009855
    1.700000    0.011777    0.063992    0.064644
    1.800000    0.092789    0.100005    0.119339
    1.900000    0.239964    0.349600    0.193846
    2.000000    0.710410    1.044621    0.432609
    2.100000    1.455387    1.514373    0.552579
    2.200000    2.747210    2.269834    0.830766
    2.300000    3.330048    2.648318    1.138260
    2.400000    3.615191    3.550573    1.502232
    2.500000    4.045923    4.347926    2.148728
    2.600000    4.619759    5.045832    2.786830
    2.700000    5.234562    5.210033    3.452221
    2.800000    5.357176    4.731940    4.012645
    2.900000    5.549223    4.367770    4.728420
    3.000000    6.051352    4.855960    5.624437
    3.100000    7.305089    5.174688    6.229256
    3.200000    7.831419    5.749174    6.667372
    3.300000    7.600691    6.276715    7.538211
    3.400000    7.070192    5.909251    8.155821
    3.500000    6.492243    5.733021    8.844525
    3.600000    6.298204    5.793739    9.031089
    3.700000    6.683684    6.106820    8.978020
    3.800000    7.058024    6.141737    8.360798
    3.900000    6.861534    5.917192    7.942724
    4.000000    6.518442    6.011652    8.112894
    4.100000    6.937161    6.580282    8.757915
    4.200000    7.024708    6.972035    9.238247
    4.300000    7.191235    6.915218    9.282380
    4.400000    7.318801    6.844667    8.646831
    4.500000    7.134581    6.843776    8.146274
    4.600000    7.029558    6.687997    7.793444
    4.700000    7.162048    6.559593    7.384483
    4.800000    7.088937    6.651061    7.316517
    4.900000    6.750043    6.795462    7.248917
    5.000000    6.249796    6.729164    7.009794
    5.100000    5.916552    6.577638    6.781247
    5.200000    5.616593    6.378461    6.629404
    5.300000    5.288621    6.219248    6.707048
    5.400000    5.305641    6.051616    6.484310
    5.500000    5.451685    5.476466    6.238284
    5.600000    5.551842    5.181917    6.165208
    5.700000    5.360487    4.949377    6.278829
    5.800000    5.329164    4.713102    6.068270
    5.900000    5.274430    4.631965    5.348225
    6.000000    5.233278    4.492795    5.227141
    6.100000    4.824071    4.297129    4.892456
    6.200000    4.472297    4.082459    4.583571
    6.300000    4.227401    3.882864    4.725187
    6.400000    3.894563    3.780630    4.610085
    6.500000    3.781746    3.719540    4.453092
    6.600000    3.866922    3.608099    4.454926
    6.700000    3.670182    3.568155    4.379425
    6.800000    3.433695    3.448288    4.265535
    6.900000    3.179094    3.441486    4.148373
    7.000000    2.991747    3.454634    3.895494
    7.100000    2.862645    3.424371    3.592641
    7.200000    2.795902    3.429841    3.269149
    7.300000    2.750101    3.506323    3.055501
    7.400000    2.646904    3.389073    2.921842
    7.500000    2.525029    3.138566    2.893913
    7.600000    2.421151    2.965467    2.870496
    7.700000    2.391998    2.913492    2.794617
    7.800000    2.496099    2.877118    2.790686
    7.900000    2.412451    2.788179    2.853471
    8.000000    2.446731    2.837462    3.029572
    8.100000    2.676531    2.815755    3.000741
    8.200000    2.562101    2.761975    2.900336
    8.300000    2.553824    2.680430    2.742659
    8.400000    2.532133    2.591777    2.644673
    8.500000    2.506946    2.507941    2.625587
    8.600000    2.484157    2.505187    2.549927
    8.700000    2.414411    2.456340    2.379737
    8.800000    2.369300    2.501903    2.263972
    8.900000    2.382305    2.467478    2.231215
    9.000000    2.470887    2.391208    2.283066
    9.100000    2.160483    2.245061    2.169445
    9.200000    2.089625    2.219126    2.070317
    9.300000    2.088091    2.203579    1.975510
    9.400000    1.918258    2.074527    1.884747
    9.500000    1.924474    1.932935    1.876613
    9.600000    1.962437    1.846050    1.901623
    9.700000    2.042659    1.767455    1.931638
    9.800000    2.111269    1.707430    1.946544
    9.900000    2.120364    1.697160    1.888405
   10.000000    2.077038    1.614054    1.713228
   10.100000    1.990468    1.586080    1.658021
   10.200000    1.897983    1.595565    1.642420
   10.300000    1.910470    1.584100    1.579660
   10.400000    1.887267    1.594900    1.540288
   10.500000    1.854931    1.629195    1.470706
   10.600000    1.776729    1.628745    1.403972
   10.700000    1.723940    1.592333    1.459557
   10.800000    1.672216    1.640866    1.528980
   10.900000    1.544114    1.632051    1.468769
   11.000000    1.537145    1.650249    1.573843
   11.100000    1.535918    1.637188    1.620190
   11.200000    1.559563    1.689952    1.500880
   11.300000    1.573475    1.671080    1.458391
   11.400000    1.514432    1.631618    1.495051
   11.500000    1.456696    1.581961    1.451125
   11.600000    1.488344    1.483797    1.453096
   12.000000    1.400468    1.580645    1.514584
   12.500000    1.497692    1.668322    1.434607
   13.000000    1.467884    1.654645    1.549384
   13.500000    1.604914    1.669591    1.555119
   14.000000    1.642265    1.613251    1.530925
   14.500000    1.562966    1.696182    1.427062
   15.000000    1.576244    1.716735    1.613507
   15.500000    1.732259    1.671754    1.645051
   16.000000    1.696852    1.669888    1.585396
   16.500000    1.949917    1.755529    1.913937
   17.000000    1.914449    1.916280    1.729506
   17.500000    2.047439    1.896380    1.773264
   18.000000    1.993932    1.672336    1.784521
   18.500000    1.789981    1.676656    1.771184
   19.000000    1.689915    1.649528    1.694894
   19.500000    1.528679    1.519896    1.598912
   20.000000    1.465804    1.380693    1.588181
   20.500000    1.404733    1.345536    1.430226
   21.000000    1.449359    1.332121    1.453589
   21.500000    1.460543    1.472892    1.404051
   22.000000    1.439586    1.406780    1.341597
   22.500000    1.304949    1.297426    1.298636
   23.000000    1.304867    1.271962    1.219569
   23.500000    1.180918    1.155339    1.148621
   24.000000    1.130784    1.132647    1.139032
```

Every transition under 30 eV was moved up by the 0.870 eV that brings the gap to HSE06's, with its dipole kept, and ε₁ was found again. That takes the mean static permittivity from 6.84 to 5.96, with principal values from 5.69 to 6.17.

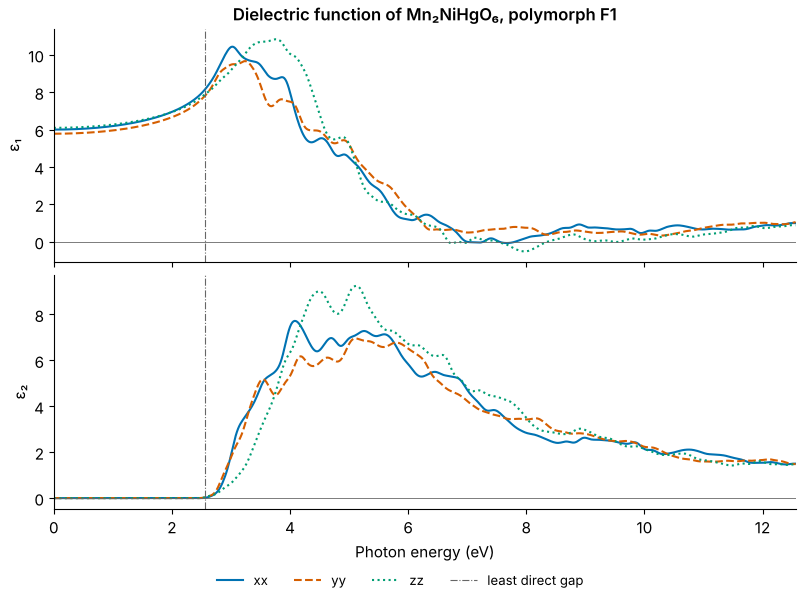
The real (top) and imaginary (bottom) diagonal parts of the dielectric tensor from independent transitions in r²SCAN+rVV10+U, moved up by 0.87 eV to HSE06's gap, smoothed by 0.05 eV.

The table gives the tensor that results, in the axes above, each value as a mean over 0.02 eV. The complex index is n + ik = √ε, the absorption coefficient is α = 4πk/λ, and the reflectance face on is |(√ε − 1)/(√ε + 1)|². In the table n, k and α are those of the mean of the tensor's diagonal, and R is the mean over its three principal polarisations.

| Energy (eV) | ε₁ xx | ε₁ yy | ε₁ zz | ε₁ xy | ε₁ xz | ε₁ yz | ε₂ xx | ε₂ yy | ε₂ zz | ε₂ xy | ε₂ xz | ε₂ yz | n | k | α (1/µm) | R (%) |
| --- | --- | --- | --- | --- | --- | --- | --- | --- | --- | --- | --- | --- | --- | --- | --- | --- |
| 0.0 | 6.00 | 5.78 | 6.09 | 0.11 | -0.02 | -0.15 | 0.00 | 0.00 | 0.00 | 0.00 | 0.00 | 0.00 | 2.441 | 0.000 | 0.00 | 17.5 |
| 0.5 | 6.05 | 5.82 | 6.14 | 0.11 | -0.01 | -0.15 | 0.00 | 0.00 | 0.00 | 0.00 | 0.00 | 0.00 | 2.450 | 0.000 | 0.00 | 17.7 |
| 1.0 | 6.19 | 5.96 | 6.27 | 0.12 | -0.01 | -0.16 | 0.00 | 0.00 | 0.00 | 0.00 | 0.00 | 0.00 | 2.478 | 0.000 | 0.00 | 18.0 |
| 1.5 | 6.46 | 6.21 | 6.52 | 0.14 | 0.01 | -0.18 | 0.00 | 0.00 | 0.00 | 0.00 | 0.00 | 0.00 | 2.529 | 0.000 | 0.00 | 18.8 |
| 1.6 | 6.54 | 6.28 | 6.58 | 0.14 | 0.01 | -0.19 | 0.00 | 0.00 | 0.00 | 0.00 | 0.00 | 0.00 | 2.543 | 0.000 | 0.00 | 19.0 |
| 1.7 | 6.62 | 6.36 | 6.66 | 0.15 | 0.02 | -0.19 | 0.00 | 0.00 | 0.00 | 0.00 | 0.00 | 0.00 | 2.559 | 0.000 | 0.00 | 19.2 |
| 1.8 | 6.72 | 6.45 | 6.74 | 0.15 | 0.02 | -0.20 | 0.00 | 0.00 | 0.00 | 0.00 | 0.00 | 0.00 | 2.576 | 0.000 | 0.00 | 19.4 |
| 1.9 | 6.83 | 6.55 | 6.83 | 0.16 | 0.03 | -0.21 | 0.00 | 0.00 | 0.00 | 0.00 | 0.00 | 0.00 | 2.595 | 0.000 | 0.00 | 19.7 |
| 2.0 | 6.95 | 6.66 | 6.94 | 0.17 | 0.04 | -0.22 | 0.00 | 0.00 | 0.00 | 0.00 | 0.00 | 0.00 | 2.617 | 0.000 | 0.00 | 20.0 |
| 2.1 | 7.09 | 6.79 | 7.05 | 0.18 | 0.06 | -0.23 | 0.00 | 0.00 | 0.00 | 0.00 | 0.00 | 0.00 | 2.641 | 0.000 | 0.00 | 20.3 |
| 2.2 | 7.24 | 6.94 | 7.18 | 0.20 | 0.07 | -0.25 | 0.00 | 0.00 | 0.00 | 0.00 | 0.00 | 0.00 | 2.669 | 0.000 | 0.00 | 20.7 |
| 2.3 | 7.43 | 7.12 | 7.34 | 0.21 | 0.10 | -0.27 | 0.00 | 0.00 | 0.00 | 0.00 | 0.00 | 0.00 | 2.701 | 0.000 | 0.00 | 21.1 |
| 2.4 | 7.65 | 7.34 | 7.52 | 0.23 | 0.13 | -0.29 | 0.00 | 0.00 | 0.00 | 0.00 | 0.00 | 0.00 | 2.739 | 0.000 | 0.00 | 21.6 |
| 2.5 | 7.93 | 7.62 | 7.74 | 0.26 | 0.18 | -0.34 | 0.00 | 0.00 | 0.00 | 0.00 | 0.00 | 0.00 | 2.786 | 0.000 | 0.00 | 22.2 |
| 2.6 | 8.30 | 7.94 | 7.98 | 0.31 | 0.25 | -0.36 | 0.03 | 0.08 | 0.08 | 0.00 | 0.03 | -0.07 | 2.841 | 0.011 | 0.29 | 22.9 |
| 2.7 | 8.75 | 8.40 | 8.24 | 0.37 | 0.34 | -0.38 | 0.13 | 0.13 | 0.13 | 0.00 | 0.10 | -0.06 | 2.909 | 0.023 | 0.62 | 23.8 |
| 2.8 | 9.37 | 9.05 | 8.60 | 0.53 | 0.43 | -0.48 | 0.33 | 0.55 | 0.25 | 0.00 | 0.22 | -0.15 | 3.002 | 0.063 | 1.79 | 25.0 |
| 2.9 | 10.00 | 9.27 | 8.85 | 0.77 | 0.42 | -0.40 | 0.92 | 1.21 | 0.49 | 0.23 | 0.44 | -0.29 | 3.065 | 0.142 | 4.19 | 25.9 |
| 3.0 | 10.53 | 9.53 | 9.18 | 0.77 | 0.38 | -0.37 | 1.84 | 1.76 | 0.62 | 0.70 | 0.62 | -0.29 | 3.130 | 0.225 | 6.83 | 26.8 |
| 3.1 | 10.26 | 9.45 | 9.53 | 0.31 | 0.17 | -0.32 | 2.98 | 2.38 | 0.93 | 1.07 | 0.85 | -0.37 | 3.140 | 0.334 | 10.49 | 27.4 |
| 3.2 | 9.85 | 9.68 | 9.87 | -0.05 | -0.08 | -0.25 | 3.41 | 2.83 | 1.22 | 0.91 | 0.82 | -0.46 | 3.155 | 0.394 | 12.78 | 27.8 |
| 3.3 | 9.70 | 9.62 | 10.34 | -0.30 | -0.09 | 0.08 | 3.76 | 3.80 | 1.67 | 1.02 | 0.76 | -0.45 | 3.181 | 0.484 | 16.19 | 28.5 |
| 3.4 | 9.64 | 9.17 | 10.60 | -0.88 | -0.13 | 0.18 | 4.18 | 4.54 | 2.35 | 0.67 | 0.97 | 0.08 | 3.184 | 0.579 | 19.96 | 28.9 |
| 3.5 | 9.51 | 8.42 | 10.71 | -0.72 | -0.40 | -0.43 | 4.86 | 5.21 | 3.02 | 0.10 | 1.25 | 0.36 | 3.166 | 0.689 | 24.45 | 29.4 |
| 3.6 | 8.96 | 7.42 | 10.70 | -0.65 | -1.04 | -0.87 | 5.27 | 5.12 | 3.60 | 0.02 | 1.30 | -0.06 | 3.097 | 0.753 | 27.46 | 29.1 |
| 3.7 | 8.72 | 7.17 | 10.79 | -0.50 | -1.54 | -0.89 | 5.39 | 4.52 | 4.16 | -0.24 | 0.88 | -0.57 | 3.078 | 0.762 | 28.58 | 28.6 |
| 3.8 | 8.71 | 7.61 | 10.87 | -0.42 | -1.75 | -0.58 | 5.62 | 4.48 | 4.98 | -0.32 | 0.35 | -0.93 | 3.117 | 0.807 | 31.08 | 29.1 |
| 3.9 | 8.91 | 7.61 | 10.51 | -0.11 | -1.78 | -0.17 | 6.42 | 5.02 | 5.94 | -0.49 | -0.20 | -1.05 | 3.140 | 0.922 | 36.44 | 30.1 |
| 4.0 | 8.03 | 7.50 | 9.97 | -0.04 | -1.46 | 0.22 | 7.60 | 5.24 | 6.29 | -0.34 | -0.64 | -0.78 | 3.093 | 1.031 | 41.80 | 30.5 |
| 4.1 | 6.76 | 7.33 | 9.95 | 0.20 | -1.25 | 0.11 | 7.77 | 5.98 | 6.94 | -0.54 | -0.85 | -0.39 | 3.049 | 1.131 | 47.01 | 31.0 |
| 4.2 | 5.84 | 6.36 | 9.41 | 0.52 | -0.93 | -0.21 | 7.44 | 6.26 | 7.71 | -0.21 | -1.07 | -0.55 | 2.945 | 1.212 | 51.58 | 30.8 |
| 4.3 | 5.34 | 5.96 | 8.82 | 0.37 | -0.65 | 0.02 | 6.89 | 5.82 | 8.43 | -0.01 | -1.00 | -0.77 | 2.867 | 1.229 | 53.57 | 30.1 |
| 4.4 | 5.31 | 5.96 | 7.79 | 0.49 | -0.67 | 0.14 | 6.42 | 5.73 | 8.91 | 0.04 | -1.12 | -0.64 | 2.812 | 1.248 | 55.65 | 29.8 |
| 4.5 | 5.57 | 5.96 | 6.84 | 0.46 | -0.27 | 0.05 | 6.38 | 5.88 | 9.07 | 0.28 | -1.42 | -0.65 | 2.784 | 1.277 | 58.23 | 29.8 |
| 4.6 | 5.49 | 5.66 | 5.86 | 0.40 | 0.15 | 0.18 | 6.79 | 6.15 | 8.78 | 0.51 | -1.25 | -0.86 | 2.726 | 1.328 | 61.91 | 30.1 |
| 4.7 | 4.97 | 5.28 | 5.46 | 0.00 | 0.48 | 0.47 | 7.06 | 6.08 | 8.23 | 0.69 | -1.14 | -0.76 | 2.653 | 1.342 | 63.95 | 29.9 |
| 4.8 | 4.49 | 5.26 | 5.50 | -0.28 | 0.74 | 0.46 | 6.70 | 5.90 | 7.97 | 0.39 | -0.70 | -0.71 | 2.610 | 1.314 | 63.91 | 29.3 |
| 4.9 | 4.74 | 5.50 | 5.67 | -0.24 | 0.66 | 0.80 | 6.61 | 6.13 | 8.20 | 0.16 | -0.30 | -0.76 | 2.652 | 1.316 | 65.33 | 29.7 |
| 5.0 | 4.50 | 5.26 | 5.30 | -0.08 | 0.38 | 1.04 | 7.02 | 6.77 | 8.99 | 0.04 | -0.13 | -0.27 | 2.658 | 1.428 | 72.38 | 31.1 |
| 5.1 | 4.19 | 4.57 | 4.33 | 0.11 | 0.31 | 0.75 | 7.05 | 7.01 | 9.27 | 0.20 | -0.28 | 0.03 | 2.577 | 1.509 | 78.00 | 31.5 |
| 5.2 | 3.87 | 4.13 | 3.29 | -0.09 | 0.44 | 0.58 | 7.27 | 6.88 | 9.17 | 0.43 | -0.18 | 0.06 | 2.490 | 1.561 | 82.28 | 31.8 |
| 5.3 | 3.33 | 3.83 | 2.62 | -0.39 | 0.39 | 0.48 | 7.28 | 6.84 | 8.45 | 0.30 | -0.06 | 0.06 | 2.394 | 1.572 | 84.44 | 31.7 |
| 5.4 | 3.00 | 3.46 | 2.40 | -0.39 | 0.35 | 0.40 | 7.07 | 6.81 | 8.05 | -0.08 | 0.05 | -0.03 | 2.328 | 1.571 | 85.96 | 31.3 |
| 5.5 | 2.83 | 3.21 | 2.14 | -0.02 | 0.23 | 0.62 | 7.05 | 6.62 | 7.65 | -0.11 | 0.13 | -0.10 | 2.274 | 1.563 | 87.11 | 31.0 |
| 5.6 | 2.41 | 3.10 | 2.15 | -0.05 | 0.12 | 0.69 | 7.17 | 6.56 | 7.30 | 0.14 | 0.10 | 0.29 | 2.238 | 1.567 | 88.92 | 30.9 |
| 5.7 | 1.84 | 2.95 | 2.07 | -0.16 | 0.17 | 0.35 | 7.02 | 6.69 | 7.33 | 0.11 | 0.02 | 0.41 | 2.198 | 1.595 | 92.15 | 31.2 |
| 5.8 | 1.40 | 2.52 | 1.74 | -0.19 | 0.24 | 0.25 | 6.61 | 6.80 | 7.19 | 0.13 | 0.20 | 0.29 | 2.122 | 1.618 | 95.10 | 31.4 |
| 5.9 | 1.24 | 2.09 | 1.56 | -0.35 | 0.06 | 0.26 | 6.13 | 6.71 | 6.94 | 0.05 | 0.33 | 0.30 | 2.052 | 1.607 | 96.08 | 31.1 |
| 6.0 | 1.19 | 1.74 | 1.44 | -0.35 | -0.11 | 0.13 | 5.85 | 6.50 | 6.70 | -0.17 | 0.35 | 0.41 | 1.996 | 1.590 | 96.71 | 30.6 |
| 6.1 | 1.14 | 1.46 | 1.47 | -0.26 | -0.32 | -0.12 | 5.49 | 6.35 | 6.65 | -0.34 | 0.22 | 0.25 | 1.958 | 1.574 | 97.32 | 30.2 |
| 6.2 | 1.34 | 1.16 | 1.15 | -0.02 | -0.30 | 0.04 | 5.27 | 6.17 | 6.67 | -0.40 | 0.04 | 0.07 | 1.920 | 1.571 | 98.75 | 30.0 |
| 6.3 | 1.48 | 0.73 | 0.91 | 0.12 | -0.28 | -0.01 | 5.34 | 5.91 | 6.41 | -0.38 | 0.02 | 0.20 | 1.873 | 1.571 | 100.33 | 30.1 |
| 6.4 | 1.38 | 0.62 | 0.84 | 0.31 | -0.33 | -0.08 | 5.49 | 5.33 | 6.20 | -0.29 | -0.04 | 0.04 | 1.830 | 1.550 | 100.55 | 29.7 |
| 6.5 | 1.08 | 0.68 | 0.79 | 0.35 | -0.34 | 0.01 | 5.50 | 5.12 | 6.17 | -0.04 | -0.15 | 0.01 | 1.805 | 1.551 | 102.17 | 29.8 |
| 6.6 | 0.95 | 0.61 | 0.45 | 0.22 | -0.23 | 0.00 | 5.34 | 4.87 | 6.31 | -0.03 | -0.29 | 0.03 | 1.763 | 1.562 | 104.47 | 29.9 |
| 6.7 | 0.78 | 0.67 | -0.15 | 0.33 | -0.07 | 0.03 | 5.32 | 4.68 | 5.83 | -0.02 | -0.20 | -0.04 | 1.692 | 1.559 | 105.85 | 30.0 |
| 6.8 | 0.59 | 0.64 | -0.01 | 0.36 | -0.13 | 0.08 | 5.27 | 4.59 | 5.27 | 0.14 | -0.11 | 0.05 | 1.653 | 1.525 | 105.09 | 29.4 |
| 6.9 | 0.18 | 0.55 | -0.03 | 0.27 | -0.19 | -0.08 | 5.15 | 4.45 | 5.18 | 0.29 | -0.11 | 0.06 | 1.608 | 1.533 | 107.20 | 29.7 |
| 7.0 | -0.03 | 0.48 | -0.08 | 0.13 | -0.25 | -0.11 | 4.69 | 4.22 | 4.75 | 0.32 | -0.22 | -0.16 | 1.530 | 1.489 | 105.63 | 29.0 |
| 7.1 | -0.02 | 0.51 | 0.24 | 0.04 | -0.15 | 0.06 | 4.39 | 4.04 | 4.62 | 0.32 | -0.29 | -0.24 | 1.516 | 1.434 | 103.19 | 27.7 |
| 7.2 | -0.06 | 0.55 | 0.18 | -0.03 | -0.12 | 0.18 | 4.15 | 3.84 | 4.73 | 0.29 | -0.26 | -0.20 | 1.496 | 1.419 | 103.52 | 27.3 |
| 7.3 | 0.03 | 0.64 | 0.05 | -0.12 | -0.14 | 0.21 | 3.81 | 3.77 | 4.57 | 0.26 | -0.27 | -0.10 | 1.465 | 1.382 | 102.24 | 26.6 |
| 7.4 | 0.24 | 0.64 | 0.09 | -0.17 | -0.10 | 0.17 | 3.82 | 3.67 | 4.45 | 0.15 | -0.34 | -0.09 | 1.469 | 1.355 | 101.65 | 25.9 |
| 7.5 | 0.06 | 0.70 | 0.02 | -0.15 | -0.04 | 0.21 | 3.83 | 3.61 | 4.43 | 0.08 | -0.32 | -0.17 | 1.453 | 1.361 | 103.49 | 26.1 |
| 7.6 | -0.07 | 0.67 | -0.09 | -0.15 | -0.04 | 0.40 | 3.59 | 3.53 | 4.32 | 0.03 | -0.32 | -0.16 | 1.412 | 1.350 | 103.98 | 26.1 |
| 7.7 | -0.07 | 0.76 | -0.18 | -0.07 | 0.01 | 0.45 | 3.35 | 3.43 | 4.25 | -0.07 | -0.36 | 0.09 | 1.388 | 1.325 | 103.43 | 25.7 |
| 7.8 | -0.02 | 0.80 | -0.39 | 0.01 | 0.07 | 0.33 | 3.11 | 3.45 | 4.08 | -0.01 | -0.35 | 0.13 | 1.357 | 1.307 | 103.33 | 25.5 |
| 7.9 | 0.10 | 0.77 | -0.49 | 0.00 | 0.15 | 0.37 | 2.96 | 3.46 | 3.83 | -0.02 | -0.33 | 0.15 | 1.332 | 1.283 | 102.71 | 25.0 |
| 8.0 | 0.21 | 0.75 | -0.54 | 0.08 | 0.20 | 0.37 | 2.83 | 3.41 | 3.49 | -0.01 | -0.23 | 0.27 | 1.301 | 1.247 | 101.10 | 24.5 |
| 8.1 | 0.30 | 0.74 | -0.41 | 0.07 | 0.15 | 0.31 | 2.79 | 3.46 | 3.19 | 0.05 | -0.14 | 0.38 | 1.298 | 1.213 | 99.59 | 23.6 |
| 8.2 | 0.32 | 0.56 | -0.25 | 0.10 | 0.10 | 0.13 | 2.72 | 3.49 | 3.00 | 0.03 | -0.15 | 0.46 | 1.282 | 1.198 | 99.53 | 23.0 |
| 8.3 | 0.36 | 0.38 | -0.06 | 0.13 | 0.10 | 0.02 | 2.61 | 3.31 | 2.91 | 0.10 | -0.14 | 0.39 | 1.261 | 1.167 | 98.20 | 22.1 |
| 8.4 | 0.44 | 0.37 | 0.05 | 0.13 | 0.07 | -0.03 | 2.49 | 3.07 | 2.88 | 0.11 | -0.16 | 0.35 | 1.248 | 1.128 | 96.01 | 21.0 |
| 8.5 | 0.57 | 0.46 | 0.11 | 0.17 | 0.12 | -0.07 | 2.40 | 2.94 | 2.84 | 0.21 | -0.16 | 0.31 | 1.252 | 1.089 | 93.83 | 19.9 |
| 8.6 | 0.74 | 0.53 | 0.21 | 0.08 | 0.09 | -0.09 | 2.42 | 2.91 | 2.78 | 0.32 | -0.07 | 0.31 | 1.274 | 1.061 | 92.49 | 19.0 |
| 8.7 | 0.73 | 0.52 | 0.33 | -0.06 | -0.02 | -0.20 | 2.49 | 2.84 | 2.79 | 0.31 | -0.08 | 0.31 | 1.281 | 1.056 | 93.13 | 18.8 |
| 8.8 | 0.80 | 0.62 | 0.42 | -0.13 | -0.06 | -0.28 | 2.38 | 2.80 | 2.91 | 0.23 | -0.20 | 0.17 | 1.300 | 1.037 | 92.50 | 18.3 |
| 8.9 | 0.98 | 0.59 | 0.28 | -0.11 | 0.01 | -0.25 | 2.54 | 2.83 | 3.05 | 0.14 | -0.29 | 0.08 | 1.321 | 1.063 | 95.87 | 19.0 |
| 9.0 | 0.79 | 0.54 | 0.12 | -0.02 | 0.10 | -0.24 | 2.67 | 2.81 | 2.97 | 0.17 | -0.29 | -0.01 | 1.292 | 1.089 | 99.33 | 19.8 |
| 9.1 | 0.76 | 0.49 | 0.04 | -0.07 | 0.16 | -0.15 | 2.53 | 2.74 | 2.86 | 0.26 | -0.26 | -0.08 | 1.260 | 1.077 | 99.30 | 19.6 |
| 9.2 | 0.76 | 0.47 | 0.03 | -0.16 | 0.16 | -0.12 | 2.55 | 2.65 | 2.70 | 0.24 | -0.20 | -0.06 | 1.242 | 1.060 | 98.86 | 19.4 |
| 9.3 | 0.73 | 0.48 | 0.08 | -0.23 | 0.15 | -0.06 | 2.52 | 2.57 | 2.63 | 0.21 | -0.23 | -0.15 | 1.233 | 1.044 | 98.43 | 19.0 |
| 9.4 | 0.71 | 0.52 | 0.06 | -0.29 | 0.24 | 0.08 | 2.51 | 2.51 | 2.62 | 0.09 | -0.26 | -0.10 | 1.227 | 1.037 | 98.77 | 18.9 |
| 9.5 | 0.65 | 0.52 | -0.03 | -0.16 | 0.32 | 0.09 | 2.47 | 2.49 | 2.50 | 0.00 | -0.13 | 0.02 | 1.204 | 1.032 | 99.41 | 19.1 |
| 9.6 | 0.66 | 0.57 | 0.01 | -0.13 | 0.24 | 0.03 | 2.40 | 2.46 | 2.33 | 0.11 | -0.03 | 0.06 | 1.193 | 1.005 | 97.82 | 18.4 |
| 9.7 | 0.67 | 0.52 | 0.11 | -0.20 | 0.16 | -0.02 | 2.35 | 2.50 | 2.24 | 0.08 | -0.04 | 0.02 | 1.190 | 0.993 | 97.59 | 18.0 |
| 9.8 | 0.71 | 0.44 | 0.19 | -0.19 | 0.16 | 0.04 | 2.43 | 2.45 | 2.25 | 0.05 | -0.09 | -0.01 | 1.197 | 0.993 | 98.66 | 17.9 |
| 9.9 | 0.45 | 0.37 | 0.13 | -0.20 | 0.20 | 0.07 | 2.40 | 2.35 | 2.26 | 0.02 | -0.07 | 0.06 | 1.156 | 1.011 | 101.44 | 18.7 |
| 10.0 | 0.50 | 0.41 | 0.11 | -0.19 | 0.18 | 0.01 | 2.09 | 2.21 | 2.13 | 0.02 | -0.04 | 0.13 | 1.120 | 0.958 | 97.11 | 17.5 |
| 10.1 | 0.63 | 0.43 | 0.14 | -0.23 | 0.19 | -0.07 | 2.12 | 2.22 | 2.05 | -0.04 | -0.02 | 0.07 | 1.133 | 0.941 | 96.30 | 17.0 |
| 10.2 | 0.56 | 0.36 | 0.17 | -0.14 | 0.13 | -0.04 | 2.03 | 2.17 | 1.94 | -0.08 | 0.03 | 0.02 | 1.105 | 0.927 | 95.80 | 16.7 |
| 10.3 | 0.69 | 0.32 | 0.29 | -0.14 | 0.06 | -0.03 | 1.90 | 2.03 | 1.88 | -0.04 | -0.03 | 0.02 | 1.100 | 0.880 | 91.89 | 15.3 |
| 10.4 | 0.82 | 0.36 | 0.36 | -0.14 | 0.12 | 0.01 | 1.94 | 1.90 | 1.87 | -0.07 | -0.13 | -0.01 | 1.116 | 0.854 | 90.03 | 14.5 |
| 10.5 | 0.87 | 0.43 | 0.42 | -0.12 | 0.21 | 0.04 | 1.98 | 1.82 | 1.91 | -0.09 | -0.08 | 0.05 | 1.132 | 0.842 | 89.62 | 14.2 |
| 10.6 | 0.88 | 0.48 | 0.40 | -0.09 | 0.18 | -0.01 | 2.07 | 1.74 | 1.94 | -0.10 | -0.03 | 0.07 | 1.138 | 0.842 | 90.42 | 14.1 |
| 10.7 | 0.82 | 0.57 | 0.34 | -0.06 | 0.18 | -0.03 | 2.11 | 1.70 | 1.95 | -0.08 | -0.01 | 0.05 | 1.137 | 0.845 | 91.60 | 14.1 |
| 10.8 | 0.74 | 0.60 | 0.25 | -0.05 | 0.16 | -0.03 | 2.12 | 1.68 | 1.83 | -0.06 | 0.02 | 0.01 | 1.114 | 0.842 | 92.19 | 14.2 |
| 10.9 | 0.67 | 0.66 | 0.32 | -0.08 | 0.12 | 0.02 | 2.06 | 1.60 | 1.69 | -0.04 | 0.01 | 0.01 | 1.099 | 0.811 | 89.61 | 13.4 |
| 11.0 | 0.65 | 0.75 | 0.40 | -0.10 | 0.12 | 0.01 | 1.96 | 1.60 | 1.66 | -0.08 | -0.02 | 0.05 | 1.104 | 0.788 | 87.90 | 12.6 |
| 11.1 | 0.70 | 0.79 | 0.41 | -0.08 | 0.17 | 0.00 | 1.90 | 1.59 | 1.63 | -0.11 | -0.02 | 0.04 | 1.108 | 0.770 | 86.64 | 12.2 |
| 11.2 | 0.69 | 0.85 | 0.44 | -0.04 | 0.18 | 0.01 | 1.91 | 1.59 | 1.57 | -0.12 | 0.05 | 0.05 | 1.113 | 0.758 | 86.02 | 11.9 |
| 11.3 | 0.69 | 0.90 | 0.49 | -0.04 | 0.11 | -0.02 | 1.88 | 1.60 | 1.52 | -0.11 | 0.06 | 0.06 | 1.118 | 0.746 | 85.41 | 11.5 |
| 11.4 | 0.64 | 0.92 | 0.54 | 0.00 | 0.08 | -0.02 | 1.83 | 1.64 | 1.44 | -0.16 | 0.02 | 0.01 | 1.114 | 0.734 | 84.86 | 11.1 |
| 11.5 | 0.65 | 0.91 | 0.68 | 0.09 | 0.12 | 0.02 | 1.76 | 1.61 | 1.41 | -0.13 | 0.00 | 0.01 | 1.119 | 0.711 | 82.88 | 10.5 |
| 11.6 | 0.67 | 0.98 | 0.77 | 0.12 | 0.12 | 0.04 | 1.71 | 1.60 | 1.49 | -0.07 | 0.05 | 0.02 | 1.139 | 0.702 | 82.57 | 10.2 |
| 11.7 | 0.65 | 0.98 | 0.73 | 0.11 | 0.09 | 0.07 | 1.63 | 1.65 | 1.51 | -0.01 | 0.02 | 0.05 | 1.133 | 0.705 | 83.60 | 10.4 |
| 11.8 | 0.74 | 0.99 | 0.82 | 0.10 | 0.10 | 0.08 | 1.53 | 1.62 | 1.47 | 0.01 | 0.03 | 0.08 | 1.142 | 0.673 | 80.50 | 9.5 |
| 11.9 | 0.83 | 1.02 | 0.85 | 0.12 | 0.08 | 0.05 | 1.55 | 1.65 | 1.61 | 0.06 | 0.02 | 0.15 | 1.169 | 0.686 | 82.72 | 9.7 |
| 12.0 | 0.87 | 1.02 | 0.72 | 0.07 | 0.11 | -0.02 | 1.53 | 1.65 | 1.59 | 0.12 | 0.01 | 0.13 | 1.158 | 0.687 | 83.55 | 9.8 |
| 12.1 | 0.90 | 1.00 | 0.74 | -0.01 | 0.11 | 0.02 | 1.58 | 1.71 | 1.49 | 0.13 | 0.04 | 0.08 | 1.161 | 0.686 | 84.10 | 9.7 |
| 12.2 | 0.86 | 0.94 | 0.81 | -0.04 | 0.10 | 0.07 | 1.56 | 1.65 | 1.46 | 0.09 | 0.01 | 0.16 | 1.152 | 0.675 | 83.50 | 9.4 |
| 12.3 | 0.88 | 0.95 | 0.82 | -0.07 | 0.14 | 0.00 | 1.49 | 1.63 | 1.49 | 0.07 | 0.03 | 0.24 | 1.152 | 0.667 | 83.17 | 9.3 |
| 12.4 | 0.96 | 0.93 | 0.84 | -0.06 | 0.13 | -0.09 | 1.46 | 1.55 | 1.43 | 0.01 | 0.06 | 0.24 | 1.151 | 0.643 | 80.79 | 8.7 |
| 12.5 | 1.01 | 1.02 | 0.90 | -0.02 | 0.11 | -0.14 | 1.50 | 1.48 | 1.48 | 0.02 | 0.08 | 0.21 | 1.173 | 0.634 | 80.31 | 8.5 |
| 13.0 | 1.19 | 1.23 | 0.94 | -0.05 | -0.04 | -0.14 | 1.50 | 1.63 | 1.38 | 0.00 | 0.09 | 0.09 | 1.223 | 0.614 | 80.94 | 8.1 |
| 13.5 | 1.09 | 1.07 | 1.08 | -0.09 | -0.02 | -0.18 | 1.48 | 1.68 | 1.42 | -0.03 | 0.06 | 0.02 | 1.215 | 0.629 | 86.02 | 8.4 |
| 14.0 | 1.22 | 0.99 | 1.02 | 0.02 | 0.08 | -0.20 | 1.48 | 1.55 | 1.56 | 0.01 | -0.05 | -0.03 | 1.215 | 0.630 | 89.38 | 8.5 |
| 14.5 | 1.22 | 1.10 | 1.05 | -0.01 | -0.03 | -0.07 | 1.60 | 1.58 | 1.55 | -0.01 | -0.02 | -0.15 | 1.237 | 0.637 | 93.56 | 8.5 |
| 15.0 | 1.13 | 1.16 | 1.06 | 0.02 | 0.02 | -0.07 | 1.64 | 1.64 | 1.56 | 0.10 | -0.01 | -0.16 | 1.241 | 0.650 | 98.77 | 8.8 |
| 15.5 | 1.25 | 1.03 | 1.22 | 0.00 | 0.02 | -0.05 | 1.62 | 1.64 | 1.52 | 0.08 | -0.02 | -0.09 | 1.255 | 0.636 | 99.90 | 8.6 |
| 16.0 | 1.34 | 1.02 | 1.19 | -0.08 | 0.07 | 0.04 | 1.68 | 1.67 | 1.68 | 0.04 | 0.06 | -0.04 | 1.272 | 0.659 | 106.91 | 9.2 |
| 16.5 | 1.20 | 1.02 | 1.00 | -0.06 | 0.11 | -0.04 | 1.71 | 1.71 | 1.68 | -0.04 | 0.05 | 0.00 | 1.242 | 0.685 | 114.55 | 9.7 |
| 17.0 | 1.20 | 1.07 | 1.12 | -0.03 | 0.09 | -0.06 | 1.79 | 1.71 | 1.64 | -0.09 | 0.11 | 0.00 | 1.261 | 0.679 | 116.99 | 9.5 |
| 17.5 | 1.08 | 1.02 | 0.94 | -0.04 | -0.02 | -0.06 | 1.93 | 1.77 | 1.87 | 0.03 | 0.10 | -0.12 | 1.250 | 0.742 | 131.64 | 10.9 |
| 18.0 | 1.03 | 0.86 | 0.88 | 0.01 | -0.01 | 0.00 | 1.89 | 1.91 | 1.66 | -0.03 | 0.05 | -0.14 | 1.218 | 0.748 | 136.39 | 11.1 |
| 18.5 | 0.75 | 0.61 | 0.82 | 0.03 | -0.06 | 0.08 | 1.99 | 1.80 | 1.84 | -0.07 | 0.07 | -0.16 | 1.170 | 0.803 | 150.51 | 12.6 |
| 19.0 | 0.56 | 0.65 | 0.75 | 0.01 | 0.00 | 0.11 | 1.94 | 1.69 | 1.84 | -0.04 | 0.03 | -0.09 | 1.139 | 0.800 | 154.14 | 12.7 |
| 19.5 | 0.49 | 0.53 | 0.58 | 0.05 | -0.04 | 0.08 | 1.81 | 1.64 | 1.79 | 0.05 | 0.05 | -0.01 | 1.086 | 0.804 | 158.84 | 13.1 |
| 20.0 | 0.38 | 0.48 | 0.46 | -0.03 | -0.05 | 0.07 | 1.73 | 1.67 | 1.71 | 0.02 | 0.03 | -0.02 | 1.049 | 0.812 | 164.56 | 13.6 |
| 20.5 | 0.31 | 0.33 | 0.43 | -0.06 | -0.05 | 0.06 | 1.52 | 1.42 | 1.63 | -0.01 | -0.04 | -0.04 | 0.980 | 0.777 | 161.45 | 13.4 |
| 21.0 | 0.35 | 0.46 | 0.30 | -0.04 | 0.00 | 0.07 | 1.43 | 1.38 | 1.47 | 0.00 | -0.04 | 0.01 | 0.961 | 0.743 | 158.22 | 12.6 |
| 21.5 | 0.38 | 0.46 | 0.35 | -0.04 | -0.02 | -0.02 | 1.39 | 1.34 | 1.48 | -0.03 | 0.01 | 0.07 | 0.964 | 0.728 | 158.55 | 12.1 |
| 22.0 | 0.38 | 0.51 | 0.34 | -0.01 | 0.01 | -0.08 | 1.45 | 1.36 | 1.44 | -0.04 | -0.01 | -0.04 | 0.970 | 0.731 | 162.92 | 12.2 |
| 22.5 | 0.34 | 0.41 | 0.31 | 0.00 | 0.00 | 0.00 | 1.51 | 1.49 | 1.45 | -0.01 | 0.04 | -0.03 | 0.969 | 0.767 | 174.82 | 13.2 |
| 23.0 | 0.17 | 0.35 | 0.22 | -0.02 | -0.06 | 0.03 | 1.36 | 1.43 | 1.31 | -0.02 | -0.01 | -0.03 | 0.905 | 0.756 | 176.12 | 13.9 |
| 23.5 | 0.20 | 0.25 | 0.19 | -0.01 | -0.02 | 0.04 | 1.27 | 1.36 | 1.28 | -0.01 | -0.02 | -0.01 | 0.875 | 0.743 | 176.92 | 14.0 |
| 24.0 | 0.14 | 0.12 | 0.17 | -0.01 | -0.03 | 0.02 | 1.27 | 1.23 | 1.17 | -0.05 | -0.04 | -0.04 | 0.829 | 0.736 | 178.98 | 14.7 |
| 24.5 | 0.10 | 0.15 | 0.15 | 0.01 | 0.02 | 0.02 | 1.19 | 1.16 | 1.14 | -0.04 | -0.04 | -0.04 | 0.807 | 0.720 | 178.72 | 14.7 |
| 25.0 | 0.07 | 0.15 | 0.16 | 0.02 | 0.02 | 0.03 | 1.09 | 1.12 | 1.15 | 0.00 | -0.03 | -0.08 | 0.791 | 0.708 | 179.28 | 14.7 |

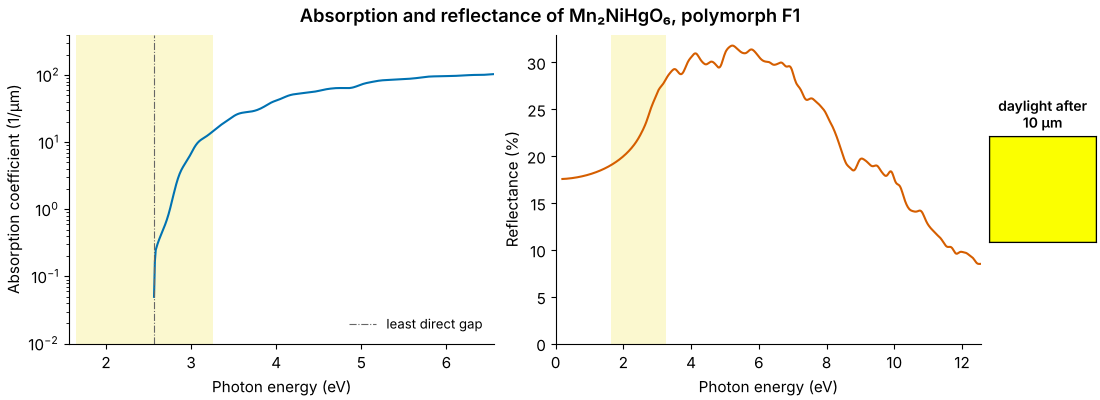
The absorption coefficient of the mean permittivity (left), and the reflectance face on as a mean over polarisations, smoothed by 0.05 eV (middle), moved up by 0.87 eV to HSE06's gap. Yellow marks the visible range. The square is the colour of daylight after 10 µm of the crystal, with no loss to reflection.

Daylight that has passed 10 µm of the crystal has the CIELAB coordinates L* 99, a* -27, b* 98, which is yellow. With no shift it has L* 0, a* 1, b* 0, which is black. Daylight and the eye are the CIE's standards, D65 and the observer of 1931.

These are the most prominent peaks of the mean ε₂ between bands below 13 eV, after smoothing by 0.1 eV. The shares are those of the transitions within 0.25 eV of each, by the shells on which they start and end.

| Energy (eV) | ε₂ | Largest shares |
| --- | --- | --- |
| 5.16 | 7.70 | O p → Mn d 38%, O p → O p 13% and Ni d → Mn d 12% |

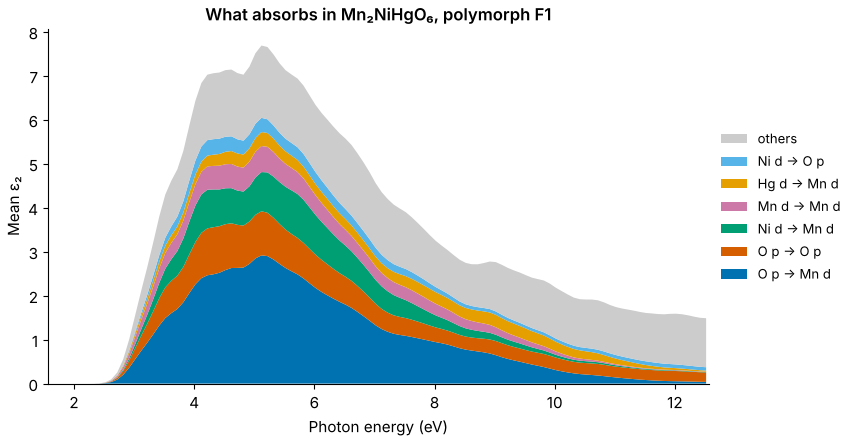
The mean ε₂, moved up by 0.87 eV to HSE06's gap, smoothed by 0.1 eV and split by the shells on which its transitions start and end. The shares are those at the coarser mesh's points, by the states' weights in the atoms' spheres.

#### Energy loss and films

A fast electron loses energy in proportion to −Im(1/ε), which peaks at a plasmon, where ε₁ passes through zero. A peak at which ε₁ stays far from zero comes from transitions between bands, and the main plasmon can lie above the range shown. Local fields, which are left out, move such peaks, and transitions above 30 eV count here only by their static part. The curve is highest near the end of its range, and isn't reliable there, since local fields can damp such a rise strongly and the calculated bands are running out.

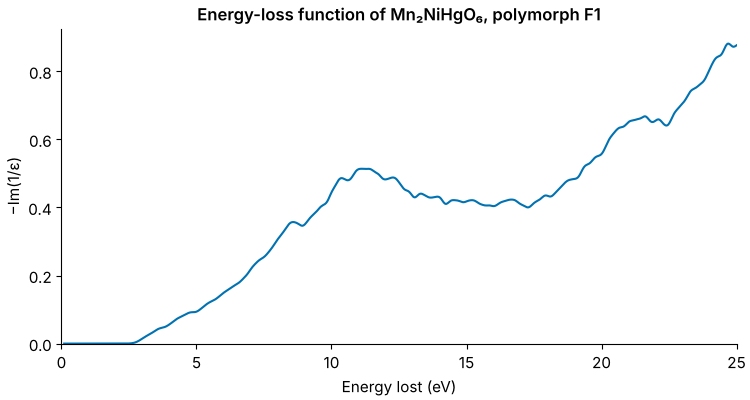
The loss function of the mean permittivity, as fast electrons would see it at small angles, moved up by 0.87 eV to HSE06's gap, smoothed by 0.1 eV.

| Peak (eV) | −Im(1/ε) | ε₁ there | ε₂ there |
| --- | --- | --- | --- |
| 11.10 | 0.51 | 0.63 | 1.71 |

A free-standing film of thickness d passes the share |(1 − r²) e^(iδ) / (1 − r² e^(2iδ))|² of the light, with r = (√ε − 1)/(√ε + 1) and δ = 2π √ε d/λ. The table gives it in %, for the mean permittivity.

| Wavelength (nm) | 50 nm | 200 nm | 1000 nm |
| --- | --- | --- | --- |
| 193 | 0.6 | 0.0 | 0.0 |
| 248 | 1.7 | 0.0 | 0.0 |
| 355 | 18.7 | 0.4 | 0.0 |
| 405 | 36.3 | 8.9 | 0.0 |
| 486 | 41.3 | 48.6 | 41.3 |
| 589 | 44.5 | 68.3 | 99.1 |
| 656 | 47.8 | 46.7 | 90.7 |
| 1064 | 67.0 | 95.9 | 56.6 |
| 1550 | 80.5 | 53.3 | 76.8 |
| 2500 | 91.3 | 51.9 | 98.4 |

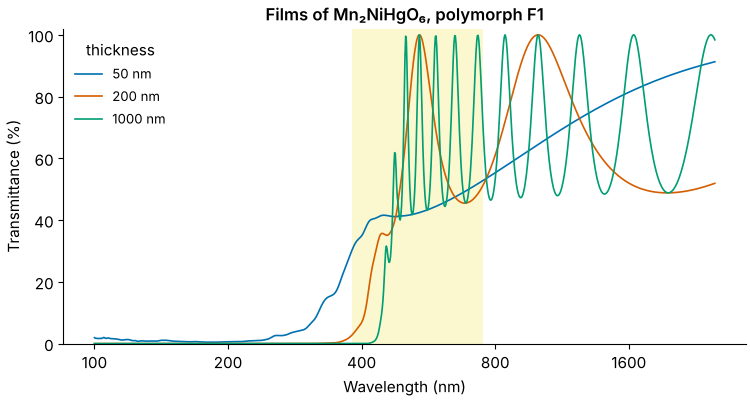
The transmittance of free-standing films of fine grains, with their interference fringes, moved up by 0.87 eV to HSE06's gap. Yellow marks the visible range.

#### Refractive index

Under the gap the principal indices are the roots of the tensor's eigenvalues, and the birefringence is the greatest less the least. The lattice's part, which lowers the index in the infrared, is left out.

| Wavelength (nm) | Least | Middle | Greatest | Mean | Birefringence |
| --- | --- | --- | --- | --- | --- |
| 589 | 2.568 | 2.671 | 2.687 | 2.642 | 0.120 |
| 656 | 2.524 | 2.617 | 2.637 | 2.593 | 0.113 |
| 1064 | 2.432 | 2.506 | 2.535 | 2.491 | 0.103 |
| 1550 | 2.407 | 2.476 | 2.508 | 2.464 | 0.101 |
| 2500 | 2.393 | 2.461 | 2.494 | 2.449 | 0.100 |
| 5000 | 2.387 | 2.454 | 2.487 | 2.443 | 0.100 |

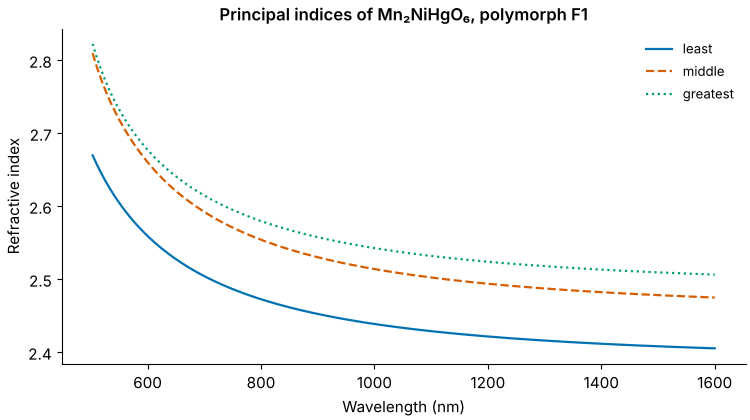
The three principal refractive indices where the crystal doesn't absorb by direct transitions, moved up by 0.87 eV to HSE06's gap. The lattice's part is left out.

Up to 1.92 eV the mean permittivity fits Sellmeier's form n² = 3.1983 + 2.7610 λ²/(λ² − 0.09340), with λ in µm, and misses by 3.2e-04 as a root mean square. From it come the group index, n − λ dn/dλ, and the dispersion of the group velocity, λ³/(2πc²) d²n/dλ². The lattice's part, which turns the dispersion negative in the infrared, is left out.

| Wavelength (nm) | Index | Group index | Dispersion (fs²/mm) |
| --- | --- | --- | --- |
| 656 | 2.593 | 2.970 | 1736 |
| 1064 | 2.492 | 2.600 | 679 |
| 1550 | 2.464 | 2.511 | 407 |
| 2500 | 2.450 | 2.467 | 235 |

#### As a solar absorber

A film of thickness d with a mirror behind it absorbs the share 1 − exp(−2αd) of each energy in the standard spectrum AM1.5G (ASTM G173, 1000 W/m²), which gives its short-circuit current J. Its dark current is taken as the emission of a perfect absorber with its gap of 2.4127 eV, without spin–orbit coupling, at 300 K: J₀ = 2πq (kT)³ (x² + 2x + 2) exp(−x)/(h³c²) = 7.16e-35 mA/cm², with q the electron's charge and x the gap over kT. So a weak edge lowers the current, and isn't allowed to raise the open-circuit voltage, V = kT ln(J/J₀ + 1)/q. The efficiency is the greatest power on the diode's curve, J × V × the fill factor, over the sunlight's. All the sunlight above the gap would give 7.3 mA/cm² and 14.3%, which is Shockley and Queisser's limit. Defects, reflection and transport are left out.

| Thickness (nm) | J (mA/cm²) | Share of the light above the gap (%) | V (V) | Fill factor | Efficiency (%) |
| --- | --- | --- | --- | --- | --- |
| 50 | 1.96 | 27 | 2.050 | 0.933 | 3.8 |
| 100 | 2.65 | 36 | 2.058 | 0.933 | 5.1 |
| 200 | 3.29 | 45 | 2.063 | 0.933 | 6.3 |
| 500 | 4.06 | 55 | 2.069 | 0.933 | 7.8 |
| 1000 | 4.59 | 63 | 2.072 | 0.934 | 8.9 |
| 2000 | 5.04 | 69 | 2.074 | 0.934 | 9.8 |
| 5000 | 5.37 | 73 | 2.076 | 0.934 | 10.4 |

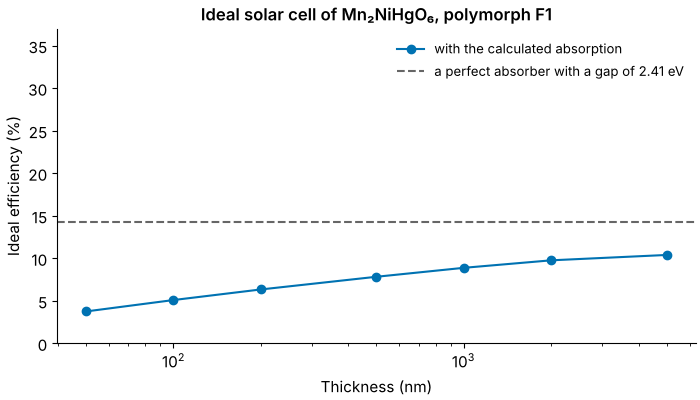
An ideal solar cell's efficiency against the film's thickness, with two passes of the light and a perfect absorber's dark current.

#### Error bars

Each value was found again from the coarser mesh's spectrum, and with the gap raised by its own error bar. Its error bar is the root of the sum of the two changes' squares. That covers the sampling of the Brillouin zone alone. The last column has each value with r²SCAN+rVV10+U's own gap, and so shows how much it hangs on the functional. Neither covers excitons, local fields or the lattice's motion.

|  | Finer mesh | Coarser mesh | Gap raised by its error bar | ± | With no shift |
| --- | --- | --- | --- | --- | --- |
| Mean electronic permittivity after the shift | 5.959 | 5.963 | 5.956 | 0.005 | 6.841 |
| Least principal permittivity | 5.690 | 5.695 | 5.688 | 0.005 | 6.501 |
| Greatest principal permittivity | 6.174 | 6.177 | 6.172 | 0.004 | 7.090 |
| Mean index at 589 nm | 2.6422 | 2.6433 | 2.6411 | 0.0016 | – |
| Birefringence at 589 nm without local fields | 0.1196 | 0.1185 | 0.1194 | 0.0011 | – |
| Energy at which absorption first reaches 1 per µm (eV) | 2.750 | 2.698 | 2.753 | 0.053 | 1.915 |
| Absorption 0.5 eV above the least direct gap (1/µm) | 9.37 | 10.75 | 9.38 | 1.37 | 6.60 |
| Absorption 1 eV above the least direct gap (1/µm) | 26.74 | 25.43 | 26.76 | 1.31 | 19.92 |
| Ideal solar efficiency of a 500 nm film (%) | 7.83 | 7.95 | 7.80 | 0.13 | 20.35 |
| Ideal solar efficiency of a 2 µm film (%) | 9.77 | 9.42 | 9.73 | 0.35 | 23.86 |
| Solar limit of a perfect absorber with the same gap (%) | 14.27 | 14.27 | 14.21 | 0.06 | 31.55 |
| Reflectance at 589 nm (%) | 20.32 | 20.34 | 20.31 | 0.02 | 27.24 |

The error bar of HSE06's gaps is the 0.0030 eV between its two meshes, and covers the mesh alone.

#### Limits

The least gap is 0.15 eV under the least direct one, and absorption between the two, which needs a phonon, a turned spin or both, is left out.

The shift rests on HSE06. Another hybrid can give another gap, which the error bars don't cover.

Local fields differ between the axes, so they can change the birefringence by far more than its error bar here. A self-consistent response to a field includes them, and this spectrum doesn't.

Gaussians at a few k-points give the absorption just above the edge as separate bumps, and what they spill under the least direct gap is cut from ε₂ but kept in ε₁. So the onset and any thin film's efficiency are rough.

Transitions within an open shell (d–d or f–f), which are weak but can set a crystal's colour, aren't described by independent electrons. Nor are the multiplets and the pull of a hole left in such a shell, so an edge that starts on one is rough.

The shift is matched to the least gap, whose edges lie at different k-points and have opposite spins in HSE06, but light keeps an electron's wave vector, which matters more here, and its spin. HSE06's own least direct gap within one spin is 2.72 eV at its few points, against 2.56 eV after that shift. The spectrum therefore probably starts too low, and the values with the shift matched to 2.72 eV are the likelier for the onset, colour and any solar efficiency. These are HSE06's levels at that gap.

```
 spin component 1
 k-point    12 :       0.4000    0.5000    0.3333
  band No.  band energies     occupation
    109       3.5402      1.00000
    110       3.7076      1.00000
    111       6.4254      0.00000
    112       6.8323      0.00000
```

That gap is 6.4254 − 3.7076 = 2.718 eV, so the shift that matches it is 2.718 − 1.694 = 1.02 eV. The same spectrum was read again with that shift. The other tables and the pictures keep the first one.

| Quantity | Matched to the least gap | Matched to the least direct gap |
| --- | --- | --- |
| Shift (eV) | 0.87 | 1.02 |
| Least direct gap (eV) | 2.56 | 2.72 |
| Energy at which absorption first reaches 1 per µm (eV) | 2.75 | 2.90 |
| Mean permittivity | 5.96 | 5.84 |
| Mean index at 589 nm | 2.642 | 2.593 |
| Ideal solar efficiency of a 500 nm film (%) | 7.8 | 5.4 |
| Ideal solar efficiency of a 2 µm film (%) | 9.8 | 6.8 |
| Colour of daylight after 10 µm (CIELAB) | L* 99, a* −27, b* 98 | L* 100, a* −20, b* 46 |



Further known sources of error: the limited number of empty bands.

## Carrier masses of Mn2NiHgO6 (F1)

The bands are VASP's, in r²SCAN, with a Hubbard U where the polymorph has one.

The values are those of state F1-1, which stands for the polymorph.

### The bands

The cell, in Å, is the one relaxed in r²SCAN+rVV10, with 20 atoms. Tensors below are in its Cartesian frame, directions in square brackets are the nearest short multiples of its vectors, within 8°, and k-points are fractions of its reciprocal vectors.

```
    4.9515    -0.0003    -0.0047
    1.6631     5.6666     0.0102
    1.3440     1.8727     7.8573
```

The density was found in r²SCAN+U without spin–orbit coupling, in VASP, with plane waves to 500 eV on a 6×5×4 mesh. rVV10, which serves the forces, is left out. U − J is 1.8 eV on Mn d, as fixed by matching HSE06's moment in this compound; 3.2 eV on Ni d, as fixed by matching HSE06's moment in this compound. The moments were started opposed, as in the lowest of the calculated orders, and the cell ended with 12.0 μB. That state is kept at every temperature. That parts the two spins' edges by 70 meV for holes and 644 meV for electrons. Once heat disorders the moments both spins would count alike, which can double a band's effective density of states and add up to (k/e) ln 2 to the size of its Seebeck coefficient.

VASP printed these iterations, with the energy, its change and the residuals:

```
       N       E                     dE             d eps       ncg     rms          rms(c)
DAV:   1     0.580845465761E+04    0.58085E+04   -0.95054E+04 49456   0.329E+03
DAV:   2     0.113555674435E+04   -0.46729E+04   -0.43735E+04 47344   0.141E+03
DAV:   3    -0.971510629913E+02   -0.12327E+04   -0.11543E+04 61176   0.839E+02
DAV:   4    -0.327785619669E+03   -0.23063E+03   -0.19942E+03 63328   0.430E+02
DAV:   5    -0.390504518256E+03   -0.62719E+02   -0.56802E+02 63488   0.279E+02
DAV:   6    -0.406278581717E+03   -0.15774E+02   -0.15015E+02 63432   0.161E+02    0.764E+01
DAV:   7    -0.287310835761E+03    0.11897E+03   -0.29078E+02 56800   0.297E+02    0.493E+01
DAV:   8    -0.281557710078E+03    0.57531E+01   -0.47996E+01 56832   0.226E+02    0.337E+01
DAV:   9    -0.282793151551E+03   -0.12354E+01   -0.19880E+01 62728   0.973E+01    0.251E+01
DAV:  10    -0.284603840217E+03   -0.18107E+01   -0.40721E+00 61656   0.459E+01    0.197E+01
DAV:  11    -0.285175513702E+03   -0.57167E+00   -0.33935E+00 59016   0.450E+01    0.847E+00
DAV:  12    -0.285652382273E+03   -0.47687E+00   -0.14577E+00 61064   0.329E+01    0.414E+00
DAV:  13    -0.285649422679E+03    0.29596E-02   -0.23687E-01 62104   0.952E+00    0.154E+00
DAV:  14    -0.285628403082E+03    0.21020E-01   -0.64325E-02 59592   0.860E+00    0.117E+00
DAV:  15    -0.285631915433E+03   -0.35124E-02   -0.37791E-02 63072   0.368E+00    0.456E-01
DAV:  16    -0.285630958239E+03    0.95719E-03   -0.92029E-03 59888   0.198E+00    0.382E-01
DAV:  17    -0.285631625151E+03   -0.66691E-03   -0.27437E-03 58824   0.231E+00    0.130E-01
DAV:  18    -0.285631859166E+03   -0.23402E-03   -0.10920E-03 49944   0.724E-01    0.101E-01
DAV:  19    -0.285631966008E+03   -0.10684E-03   -0.95308E-05 27760   0.469E-01    0.633E-02
DAV:  20    -0.285632108461E+03   -0.14245E-03   -0.12073E-04 28016   0.381E-01    0.398E-02
DAV:  21    -0.285632171486E+03   -0.63024E-04   -0.51810E-05 21544   0.248E-01    0.251E-02
DAV:  22    -0.285632232002E+03   -0.60516E-04   -0.70450E-05 22080   0.246E-01    0.203E-02
DAV:  23    -0.285632278178E+03   -0.46176E-04   -0.74834E-05 20968   0.195E-01    0.164E-02
DAV:  24    -0.285632323120E+03   -0.44942E-04   -0.10409E-04 22392   0.271E-01    0.141E-02
DAV:  25    -0.285632342135E+03   -0.19014E-04   -0.50428E-05 19696   0.180E-01    0.924E-03
DAV:  26    -0.285632352736E+03   -0.10601E-04   -0.38724E-05 19568   0.188E-01    0.647E-03
DAV:  27    -0.285632368269E+03   -0.15533E-04   -0.14157E-04 25096   0.122E-01    0.490E-03
DAV:  28    -0.285632371898E+03   -0.36287E-05   -0.33023E-05 20152   0.105E-01
   1 F= -.28563237E+03 E0= -.28563237E+03  d E =-.173024E-31  mag=    11.9999
```

Transport needs the bands' slopes within a few kT of each edge, which a uniform mesh smooths over where a valley is narrow. So the levels were found on a 10×8×6 mesh, and its spacing was then halved, up to three times, wherever a band bends sharply near an edge. That gave 383 distinct k-points, 244 of them on the uniform mesh. 18 valence and 8 conduction levels come within 1.2 eV of the edges, and BoltzTraP2 fitted each by a Fourier series that reaches 87 Å in real space. The density, the levels and the fit took 7708 s on 16 CPUs (Intel Xeon @ 2.80GHz).

These are the levels in eV that VASP returned at the 160 k-points that come nearest to either edge, with the nearest first. V1 is the highest valence level and C1 the lowest conduction level.

| k | V3 | V2 | V1 | C1 | C2 | C3 |
| --- | --- | --- | --- | --- | --- | --- |
| (0, 0, 0) | 4.3742 | 4.4582 | 4.6247 | 6.6910 | 6.8098 | 6.8682 |
| (0, 0, 0.167) | 4.3532 | 4.4759 | 4.6242 | 6.7104 | 6.8454 | 6.8550 |
| (0, 0, 0.333) | 4.3657 | 4.5043 | 4.6235 | 6.7181 | 6.8843 | 6.9460 |
| (0, 0, 0.5) | 4.3922 | 4.5170 | 4.6231 | 6.7098 | 6.9697 | 6.9929 |
| (0.35, 0.438, 0.333) | 4.2972 | 4.3318 | 4.4621 | 6.1646 | 6.5820 | 6.9444 |
| (0.1, 0, 0.333) | 4.3637 | 4.5080 | 4.6185 | 6.7667 | 6.7836 | 6.9337 |
| (0.1, 0, 0.167) | 4.3184 | 4.4950 | 4.6178 | 6.6944 | 6.8246 | 6.8594 |
| (0.35, 0.438, 0.25) | 4.2906 | 4.3487 | 4.4712 | 6.1664 | 6.6196 | 6.9052 |
| (0.4, 0.438, 0.333) | 4.2888 | 4.3245 | 4.4594 | 6.1685 | 6.5130 | 6.9068 |
| (0.4, 0.5, 0.333) | 4.3015 | 4.3170 | 4.4708 | 6.1686 | 6.5303 | 6.8877 |
| (0.4, 0.438, 0.25) | 4.3087 | 4.3177 | 4.4686 | 6.1695 | 6.5634 | 6.8911 |
| (0.1, 0, 0.5) | 4.4130 | 4.5097 | 4.6137 | 6.7404 | 6.9015 | 6.9767 |
| (0.1, 0, 0) | 4.3502 | 4.4894 | 4.6128 | 6.6855 | 6.8282 | 6.8756 |
| (0.4, 0.5, 0.25) | 4.2876 | 4.3472 | 4.4810 | 6.1720 | 6.5787 | 6.8777 |
| (0.5, 0, 0.5) | 4.3562 | 4.3931 | 4.6114 | 6.5327 | 6.8486 | 6.9277 |
| (0.35, 0.5, 0.333) | 4.2662 | 4.3551 | 4.4663 | 6.1743 | 6.6027 | 6.9279 |
| (0.1, 0, −0.333) | 4.4217 | 4.4908 | 4.6088 | 6.7356 | 6.8818 | 6.9435 |
| (0.1, 0, −0.167) | 4.3903 | 4.4824 | 4.6084 | 6.7176 | 6.8699 | 6.8704 |
| (0.35, 0.5, 0.25) | 4.2636 | 4.3710 | 4.4768 | 6.1787 | 6.6344 | 6.9003 |
| (0.4, 0, 0.5) | 4.3639 | 4.4251 | 4.6001 | 6.5564 | 6.8554 | 6.9422 |
| (0.2, 0, 0.333) | 4.3515 | 4.5126 | 4.5981 | 6.6399 | 6.8497 | 6.9065 |
| (0, 0.125, 0.333) | 4.3594 | 4.4765 | 4.5978 | 6.6963 | 6.9379 | 6.9812 |
| (0.3, 0.438, 0.333) | 4.2609 | 4.3760 | 4.4565 | 6.1858 | 6.6480 | 6.9611 |
| (0.45, 0.5, 0.333) | 4.2914 | 4.3207 | 4.4679 | 6.1864 | 6.4639 | 6.8610 |
| (0.2, 0, 0.5) | 4.3795 | 4.5148 | 4.5954 | 6.7338 | 6.8385 | 6.9321 |
| (0.3, 0.438, 0.25) | 4.2636 | 4.3847 | 4.4662 | 6.1888 | 6.6728 | 6.9135 |
| (0.45, 0.5, 0.25) | 4.2974 | 4.3376 | 4.4788 | 6.1890 | 6.5255 | 6.8611 |
| (0.4, 0.5, 0.417) | 4.3018 | 4.3038 | 4.4564 | 6.1892 | 6.4855 | 6.8932 |
| (0, 0.125, 0.167) | 4.3932 | 4.4598 | 4.5941 | 6.7075 | 6.8784 | 6.9261 |
| (0.1, 0.125, 0.333) | 4.3460 | 4.4852 | 4.5934 | 6.6392 | 6.9055 | 6.9143 |
| (0.35, 0.438, 0.417) | 4.2868 | 4.3261 | 4.4541 | 6.1905 | 6.5484 | 6.9576 |
| (0.2, 0, 0.167) | 4.3235 | 4.5012 | 4.5923 | 6.6199 | 6.8744 | 6.8838 |
| (0.4, 0.438, 0.417) | 4.2811 | 4.3236 | 4.4529 | 6.1921 | 6.4693 | 6.9047 |
| (0.5, 0, 0.333) | 4.3710 | 4.3943 | 4.5912 | 6.5700 | 6.8659 | 6.9169 |
| (0, 0.125, 0.5) | 4.3739 | 4.4956 | 4.5902 | 6.7003 | 6.9388 | 7.0258 |
| (0.4, 0.438, 0.167) | 4.2801 | 4.3595 | 4.4769 | 6.1935 | 6.6119 | 6.8656 |
| (0.35, 0.438, 0.167) | 4.2688 | 4.3726 | 4.4782 | 6.1950 | 6.6543 | 6.8711 |
| (0.3, 0, 0.5) | 4.2971 | 4.4950 | 4.5878 | 6.6253 | 6.8833 | 6.9124 |
| (0.2, 0, −0.333) | 4.3837 | 4.5067 | 4.5875 | 6.7929 | 6.8470 | 6.9241 |
| (0.4, 0, 0.333) | 4.3365 | 4.4413 | 4.5873 | 6.5456 | 6.8675 | 6.9298 |
| (0.35, 0.5, 0.417) | 4.2551 | 4.3447 | 4.4509 | 6.1966 | 6.5725 | 6.9448 |
| (0.1, 0.125, 0.167) | 4.3494 | 4.4652 | 4.5866 | 6.6504 | 6.8707 | 6.9066 |
| (0.4, 0.5, 0.167) | 4.2756 | 4.3828 | 4.4855 | 6.1974 | 6.6214 | 6.8682 |
| (0.1, 0.125, 0.5) | 4.3837 | 4.5107 | 4.5851 | 6.6638 | 6.8837 | 6.9559 |
| (0.45, 0.438, 0.25) | 4.3063 | 4.3094 | 4.4589 | 6.1993 | 6.5140 | 6.8870 |
| (0.45, 0.438, 0.333) | 4.2786 | 4.3320 | 4.4493 | 6.1995 | 6.4538 | 6.8865 |
| (0.2, 0, 0) | 4.3188 | 4.5086 | 4.5833 | 6.6794 | 6.8697 | 6.8976 |
| (0.3, 0, 0.333) | 4.2953 | 4.5013 | 4.5828 | 6.5637 | 6.8797 | 6.9147 |
| (0, 0.125, 0) | 4.3848 | 4.4658 | 4.5826 | 6.7288 | 6.8523 | 6.9101 |
| (0.35, 0.375, 0.25) | 4.3108 | 4.3330 | 4.4577 | 6.2012 | 6.6353 | 6.9171 |
| (0.3, 0.5, 0.333) | 4.2344 | 4.3908 | 4.4549 | 6.2016 | 6.6675 | 6.9509 |
| (0.35, 0.375, 0.333) | 4.3121 | 4.3200 | 4.4592 | 6.2020 | 6.5954 | 6.9728 |
| (0.5, 0.125, −0.333) | 4.3768 | 4.3820 | 4.5813 | 6.6055 | 6.7666 | 6.8612 |
| (0.4, 0, −0.333) | 4.3619 | 4.4352 | 4.5812 | 6.6339 | 6.8727 | 6.9242 |
| (0.1, −0.125, −0.333) | 4.4211 | 4.4717 | 4.5808 | 6.7885 | 6.9035 | 7.0274 |
| (0.2, 0, −0.167) | 4.3500 | 4.5126 | 4.5807 | 6.7615 | 6.8688 | 6.8936 |
| (0.1, −0.125, −0.167) | 4.4137 | 4.4592 | 4.5800 | 6.7438 | 6.8725 | 6.9864 |
| (0.45, 0.5, 0.417) | 4.2785 | 4.3323 | 4.4544 | 6.2039 | 6.4084 | 6.8616 |
| (0.1, −0.125, 0.5) | 4.3771 | 4.4963 | 4.5787 | 6.7688 | 6.9575 | 7.0010 |
| (0, 0.125, −0.333) | 4.3461 | 4.5015 | 4.5782 | 6.7298 | 6.8897 | 7.0081 |
| (0.1, −0.125, 0) | 4.3603 | 4.4717 | 4.5777 | 6.6639 | 6.9017 | 6.9726 |
| (0.3, 0, −0.333) | 4.3258 | 4.4881 | 4.5763 | 6.7258 | 6.8943 | 6.8985 |
| (0.3, 0.5, 0.25) | 4.2516 | 4.3975 | 4.4672 | 6.2079 | 6.6830 | 6.9115 |
| (0.45, 0.5, 0.167) | 4.2776 | 4.3872 | 4.4852 | 6.2082 | 6.5821 | 6.8633 |
| (0.4, −0.125, 0.333) | 4.3678 | 4.4081 | 4.5749 | 6.5961 | 6.8008 | 6.9287 |
| (0.35, 0.5, 0.167) | 4.2729 | 4.3882 | 4.4810 | 6.2087 | 6.6613 | 6.8757 |
| (0, 0.125, −0.167) | 4.3416 | 4.4875 | 4.5743 | 6.7640 | 6.8327 | 6.9479 |
| (0.1, −0.125, 0.333) | 4.2997 | 4.5052 | 4.5740 | 6.7163 | 6.9291 | 6.9950 |
| (0.1, −0.125, 0.167) | 4.3132 | 4.4917 | 4.5735 | 6.6531 | 6.9383 | 6.9509 |
| (0.3, 0.438, 0.417) | 4.2430 | 4.3695 | 4.4479 | 6.2119 | 6.6261 | 7.0147 |
| (0.1, 0.125, 0) | 4.3572 | 4.4717 | 4.5711 | 6.7054 | 6.8654 | 6.8899 |
| (0.4, −0.438, 0.333) | 4.2763 | 4.3508 | 4.4716 | 6.2133 | 6.5811 | 6.8823 |
| (0.1, 0.125, −0.333) | 4.3716 | 4.5134 | 4.5696 | 6.7115 | 6.8638 | 6.9491 |
| (0.4, 0.125, −0.333) | 4.3463 | 4.4341 | 4.5696 | 6.6420 | 6.7928 | 6.8248 |
| (0.4, 0.375, 0.25) | 4.2992 | 4.3198 | 4.4483 | 6.2144 | 6.5839 | 6.9119 |
| (0.3, 0, 0.167) | 4.2994 | 4.5079 | 4.5684 | 6.5902 | 6.8909 | 6.9349 |
| (0.3, 0.375, 0.333) | 4.2829 | 4.3687 | 4.4597 | 6.2151 | 6.6552 | 6.9820 |
| (0.3, 0.375, 0.25) | 4.2870 | 4.3759 | 4.4594 | 6.2155 | 6.6846 | 6.9273 |
| (0.4, 0.375, 0.333) | 4.2816 | 4.3273 | 4.4502 | 6.2162 | 6.5344 | 6.9446 |
| (0.45, 0.438, 0.167) | 4.2811 | 4.3598 | 4.4693 | 6.2167 | 6.5737 | 6.8710 |
| (0.2, 0.125, 0.5) | 4.3367 | 4.5470 | 4.5659 | 6.6494 | 6.7961 | 6.8757 |
| (0.2, −0.125, 0.167) | 4.3117 | 4.4627 | 4.5659 | 6.5793 | 6.9070 | 7.0044 |
| (0.4, −0.438, 0.25) | 4.2876 | 4.3806 | 4.4786 | 6.2178 | 6.6247 | 6.8723 |
| (0.45, −0.438, 0.333) | 4.3018 | 4.3294 | 4.4752 | 6.2193 | 6.5123 | 6.8547 |
| (0.2, −0.125, 0.333) | 4.3077 | 4.4795 | 4.5639 | 6.6542 | 6.9294 | 6.9767 |
| (0.45, 0.438, 0.417) | 4.2738 | 4.3400 | 4.4456 | 6.2196 | 6.4027 | 6.8782 |
| (0.4, 0, 0.167) | 4.3136 | 4.5038 | 4.5638 | 6.6062 | 6.9029 | 6.9401 |
| (0.2, −0.125, 0) | 4.3676 | 4.4605 | 4.5635 | 6.6263 | 6.8892 | 7.0158 |
| (0.5, 0, 0.167) | 4.3506 | 4.5036 | 4.5628 | 6.6517 | 6.9017 | 6.9077 |
| (0.4, −0.125, 0.167) | 4.3299 | 4.4063 | 4.5625 | 6.6226 | 6.8635 | 6.9205 |
| (0.1, 0.125, −0.167) | 4.3379 | 4.4936 | 4.5624 | 6.7545 | 6.8497 | 6.9021 |
| (0.3, 0.438, 0.167) | 4.2606 | 4.3933 | 4.4736 | 6.2212 | 6.6952 | 6.8774 |
| (0.3, −0.125, 0.333) | 4.3199 | 4.4448 | 4.5622 | 6.6103 | 6.8734 | 6.9925 |
| (0.3, −0.125, 0.167) | 4.3074 | 4.4261 | 4.5619 | 6.5796 | 6.8809 | 6.9841 |
| (0.2, 0.125, 0.333) | 4.3111 | 4.5260 | 4.5618 | 6.5999 | 6.8113 | 6.8488 |
| (0.2, −0.125, 0.5) | 4.4014 | 4.4679 | 4.5610 | 6.8042 | 6.9129 | 6.9785 |
| (0.5, 0.125, 0.5) | 4.3764 | 4.3816 | 4.5610 | 6.5710 | 6.7871 | 6.8529 |
| (0.45, −0.438, 0.25) | 4.2875 | 4.3775 | 4.4822 | 6.2227 | 6.5738 | 6.8484 |
| (0.3, 0.5, 0.417) | 4.2270 | 4.3818 | 4.4389 | 6.2234 | 6.6532 | 6.9907 |
| (0.5, 0, 0.083) | 4.3489 | 4.5413 | 4.5581 | 6.6873 | 6.8999 | 6.9259 |
| (0.2, 0.125, −0.333) | 4.3179 | 4.5338 | 4.5579 | 6.7259 | 6.8176 | 6.8863 |
| (0.3, 0, −0.167) | 4.3517 | 4.5143 | 4.5578 | 6.8064 | 6.8167 | 6.9076 |
| (0.5, 0, 0) | 4.3483 | 4.5547 | 4.5574 | 6.7020 | 6.9013 | 6.9330 |
| (0.3, 0.125, −0.333) | 4.3040 | 4.5022 | 4.5572 | 6.7015 | 6.8239 | 6.8372 |
| (0.3, 0, 0) | 4.3235 | 4.5259 | 4.5570 | 6.6884 | 6.8878 | 6.9082 |
| (0.35, 0.375, 0.167) | 4.2901 | 4.3597 | 4.4621 | 6.2272 | 6.6748 | 6.8705 |
| (0.35, −0.438, 0.333) | 4.2636 | 4.3805 | 4.4629 | 6.2273 | 6.6487 | 6.9216 |
| (0.45, 0, 0) | 4.3466 | 4.5524 | 4.5559 | 6.7024 | 6.8913 | 6.9320 |
| (0.45, 0, −0.083) | 4.3559 | 4.5407 | 4.5552 | 6.7111 | 6.8702 | 6.9259 |
| (0.5, 0.125, −0.167) | 4.3591 | 4.4108 | 4.5547 | 6.6732 | 6.8114 | 6.8984 |
| (0.25, 0.438, 0.333) | 4.2378 | 4.4113 | 4.4448 | 6.2290 | 6.7028 | 6.9563 |
| (0.2, −0.125, −0.167) | 4.4020 | 4.4843 | 4.5544 | 6.7454 | 6.8906 | 7.0179 |
| (0.4, 0, −0.167) | 4.3656 | 4.5086 | 4.5544 | 6.7258 | 6.8536 | 6.9094 |
| (0.5, 0.5, 0.333) | 4.2935 | 4.3166 | 4.4592 | 6.2291 | 6.4155 | 6.8558 |
| (0.5, 0.5, 0.25) | 4.2881 | 4.3454 | 4.4706 | 6.2296 | 6.4851 | 6.8620 |
| (0.2, −0.125, −0.333) | 4.4353 | 4.4682 | 4.5536 | 6.8438 | 6.8915 | 7.0357 |
| (0.4, −0.125, 0.5) | 4.3742 | 4.4124 | 4.5535 | 6.6271 | 6.8010 | 6.9232 |
| (0.35, 0.375, 0.417) | 4.2962 | 4.3247 | 4.4654 | 6.2300 | 6.5621 | 6.9717 |
| (0.4, 0, 0) | 4.3412 | 4.5460 | 4.5531 | 6.7016 | 6.8799 | 6.9282 |
| (0.45, −0.062, 0) | 4.3434 | 4.5336 | 4.5525 | 6.7120 | 6.8577 | 6.9474 |
| (0.4, 0.125, 0.5) | 4.3271 | 4.4518 | 4.5524 | 6.5628 | 6.8090 | 6.8144 |
| (0.4, −0.438, 0.417) | 4.2681 | 4.3306 | 4.4572 | 6.2313 | 6.5385 | 6.8938 |
| (0.4, 0.5, 0.5) | 4.2903 | 4.3053 | 4.4418 | 6.2325 | 6.4489 | 6.8941 |
| (0.3, −0.125, 0.5) | 4.3661 | 4.4435 | 4.5500 | 6.7205 | 6.8511 | 6.9915 |
| (0.35, −0.438, 0.25) | 4.2815 | 4.3942 | 4.4717 | 6.2335 | 6.6698 | 6.9028 |
| (0.3, −0.125, 0) | 4.3420 | 4.4647 | 4.5494 | 6.6571 | 6.8449 | 7.0069 |
| (0.4, 0.438, 0.083) | 4.2774 | 4.3995 | 4.4819 | 6.2342 | 6.6443 | 6.8433 |
| (0.3, 0.125, 0.5) | 4.2792 | 4.5289 | 4.5488 | 6.5987 | 6.8070 | 6.8171 |
| (0.25, 0.438, 0.25) | 4.2482 | 4.4152 | 4.4554 | 6.2347 | 6.7174 | 6.9135 |
| (0.2, 0.125, 0.167) | 4.2882 | 4.4897 | 4.5487 | 6.6137 | 6.8359 | 6.8580 |
| (0.5, 0.062, 0) | 4.3488 | 4.5331 | 4.5485 | 6.7074 | 6.8813 | 6.9316 |
| (0.45, −0.438, 0.417) | 4.2971 | 4.3084 | 4.4622 | 6.2353 | 6.4545 | 6.8646 |
| (0.4, 0.375, 0.167) | 4.2958 | 4.3411 | 4.4538 | 6.2355 | 6.6355 | 6.8643 |
| (0.45, −0.062, −0.083) | 4.3509 | 4.5392 | 4.5465 | 6.7160 | 6.8494 | 6.9434 |
| (0.45, 0.5, 0.083) | 4.2813 | 4.4232 | 4.4870 | 6.2371 | 6.6186 | 6.8654 |
| (0.2, 0.125, −0.167) | 4.3159 | 4.5016 | 4.5457 | 6.7514 | 6.8730 | 6.8763 |
| (0.4, 0.438, 0.5) | 4.2923 | 4.3070 | 4.4520 | 6.2380 | 6.4364 | 6.8941 |
| (0.4, 0.5, 0.083) | 4.2820 | 4.4105 | 4.4842 | 6.2387 | 6.6440 | 6.8626 |
| (0.5, 0.062, 0.083) | 4.3462 | 4.5367 | 4.5444 | 6.6888 | 6.8802 | 6.9269 |
| (0.5, 0.5, 0.167) | 4.2793 | 4.3966 | 4.4796 | 6.2401 | 6.5514 | 6.8697 |
| (0.45, 0.5, 0.5) | 4.2808 | 4.3305 | 4.4433 | 6.2402 | 6.3666 | 6.8623 |
| (0.35, 0.438, 0.5) | 4.2627 | 4.3318 | 4.4501 | 6.2408 | 6.5217 | 6.9442 |
| (0.5, 0.5, 0.417) | 4.2780 | 4.3371 | 4.4480 | 6.2412 | 6.3557 | 6.8524 |
| (0.3, 0.5, 0.167) | 4.2712 | 4.3997 | 4.4727 | 6.2421 | 6.6963 | 6.8791 |
| (0.4, 0.375, 0.417) | 4.2866 | 4.3198 | 4.4586 | 6.2421 | 6.4936 | 6.9310 |
| (0.45, −0.438, 0.167) | 4.2912 | 4.4160 | 4.4830 | 6.2422 | 6.6262 | 6.8496 |
| (0.35, 0.5, 0.5) | 4.2340 | 4.3410 | 4.4355 | 6.2429 | 6.5462 | 6.9451 |
| (0.2, 0.125, 0) | 4.3194 | 4.4791 | 4.5404 | 6.6828 | 6.8496 | 6.9115 |
| (0.4, −0.438, 0.167) | 4.2952 | 4.4069 | 4.4783 | 6.2432 | 6.6592 | 6.8690 |
| (0.4, 0.125, −0.167) | 4.3585 | 4.4380 | 4.5402 | 6.7351 | 6.8035 | 6.8606 |
| (0.3, 0.375, 0.417) | 4.2639 | 4.3689 | 4.4645 | 6.2435 | 6.6307 | 7.0140 |
| (0.45, 0.438, 0.083) | 4.2833 | 4.4081 | 4.4778 | 6.2447 | 6.6201 | 6.8427 |
| (0.4, −0.125, 0) | 4.3293 | 4.4761 | 4.5385 | 6.7186 | 6.8096 | 6.9540 |
| (0.3, 0.375, 0.167) | 4.2716 | 4.3882 | 4.4641 | 6.2451 | 6.7116 | 6.8855 |
| (0.35, 0.438, 0.083) | 4.2740 | 4.3961 | 4.4813 | 6.2451 | 6.6722 | 6.8526 |
| (0.35, −0.438, 0.417) | 4.2502 | 4.3673 | 4.4465 | 6.2456 | 6.6269 | 6.9357 |
| (0.5, 0.438, −0.333) | 4.3081 | 4.3297 | 4.4746 | 6.2467 | 6.4572 | 6.8453 |
| (0.3, 0.125, −0.167) | 4.3321 | 4.4752 | 4.5356 | 6.7775 | 6.8535 | 6.8570 |
| (0.25, 0.5, 0.333) | 4.2382 | 4.4176 | 4.4399 | 6.2485 | 6.7175 | 6.9507 |
| (0.5, 0.438, −0.25) | 4.2829 | 4.3849 | 4.4823 | 6.2486 | 6.5289 | 6.8425 |

BoltzTraP2 returned 4.6258 eV for the valence band's top and 6.1576 eV for the conduction band's bottom. Their difference is a gap of 1.532 eV, against 1.127 eV in the run that relaxed the cell, which had rVV10 and other settings, and no Hubbard term. The gap is left as it is, with no hybrid's correction.

A series can swing between its points, so 40 further k-points beside the edges were calculated and kept out of the fit:

| k | V1 calculated | V1 fitted | C1 calculated | C1 fitted |
| --- | --- | --- | --- | --- |
| (−0.004, 0.004, −0.012) | 4.6246 | 4.6246 | 6.6913 | 6.6913 |
| (0.011, −0.02, −0.009) | 4.6235 | 4.6236 | 6.6920 | 6.6923 |
| (−0.028, −0.012, 0.032) | 4.6225 | 4.6226 | 6.6926 | 6.6940 |
| (0.023, −0.051, 0.059) | 4.6158 | 4.6160 | 6.7076 | 6.7094 |
| (−0.004, 0.004, 0.155) | 4.6243 | 4.6243 | 6.7065 | 6.7067 |
| (0.011, −0.02, 0.158) | 4.6221 | 4.6221 | 6.7210 | 6.7200 |
| (−0.028, −0.012, 0.199) | 4.6199 | 4.6199 | 6.7168 | 6.7177 |
| (0.023, −0.051, 0.226) | 4.6133 | 4.6131 | 6.7712 | 6.7523 |
| (−0.004, 0.004, 0.322) | 4.6235 | 4.6236 | 6.7166 | 6.7157 |
| (0.011, −0.02, 0.325) | 4.6213 | 4.6213 | 6.7309 | 6.7337 |
| (−0.028, −0.012, 0.365) | 4.6200 | 4.6200 | 6.7167 | 6.7124 |
| (0.023, −0.051, 0.392) | 4.6142 | 4.6139 | 6.7294 | 6.7347 |
| (−0.004, 0.004, 0.488) | 4.6230 | 4.6230 | 6.7098 | 6.7097 |
| (0.011, −0.02, 0.491) | 4.6220 | 4.6219 | 6.7110 | 6.7113 |
| (−0.028, −0.012, −0.468) | 4.6226 | 4.6227 | 6.7114 | 6.7145 |
| (0.023, −0.051, −0.441) | 4.6175 | 4.6175 | 6.7083 | 6.7067 |
| (0.096, 0.004, 0.322) | 4.6195 | 4.6196 | 6.7633 | 6.7643 |
| (0.111, −0.02, 0.325) | 4.6143 | 4.6142 | 6.7439 | 6.7569 |
| (0.072, −0.012, 0.365) | 4.6201 | 4.6200 | 6.7483 | 6.7659 |
| (0.123, −0.051, 0.392) | 4.6042 | 4.6037 | 6.7410 | 6.7464 |
| (0.296, 0.379, 0.322) | 4.4586 | 4.4587 | 6.2128 | 6.2128 |
| (0.311, 0.355, 0.325) | 4.4623 | 4.4623 | 6.2272 | 6.2272 |
| (0.272, 0.363, 0.365) | 4.4612 | 4.4611 | 6.2508 | 6.2510 |
| (0.323, 0.324, 0.392) | 4.4799 | 4.4798 | 6.2816 | 6.2813 |
| (0.296, −0.496, 0.322) | 4.4556 | 4.4556 | 6.2064 | 6.2065 |
| (0.311, 0.48, 0.325) | 4.4599 | 4.4599 | 6.1834 | 6.1832 |
| (0.272, 0.488, 0.365) | 4.4415 | 4.4415 | 6.2239 | 6.2239 |
| (0.323, 0.449, 0.392) | 4.4528 | 4.4529 | 6.1876 | 6.1874 |
| (0.396, 0.379, 0.322) | 4.4508 | 4.4508 | 6.2082 | 6.2082 |
| (0.411, 0.355, 0.325) | 4.4454 | 4.4454 | 6.2470 | 6.2468 |
| (0.372, 0.363, 0.365) | 4.4600 | 4.4600 | 6.2256 | 6.2259 |
| (0.423, 0.324, 0.392) | 4.4526 | 4.4526 | 6.3216 | 6.3233 |
| (0.396, −0.496, 0.155) | 4.4853 | 4.4853 | 6.2043 | 6.2044 |
| (0.411, 0.48, 0.158) | 4.4850 | 4.4849 | 6.1962 | 6.1961 |
| (0.372, 0.488, 0.199) | 4.4825 | 4.4825 | 6.1824 | 6.1822 |
| (0.423, 0.449, 0.226) | 4.4717 | 4.4718 | 6.1802 | 6.1802 |
| (0.396, −0.496, 0.322) | 4.4728 | 4.4728 | 6.1687 | 6.1688 |
| (0.411, 0.48, 0.325) | 4.4687 | 4.4687 | 6.1654 | 6.1654 |
| (0.372, 0.488, 0.365) | 4.4632 | 4.4632 | 6.1699 | 6.1700 |
| (0.423, 0.449, 0.392) | 4.4524 | 4.4524 | 6.1874 | 6.1873 |

Over all the bands, weighted by how near each level is to its edge, the root mean square miss is 1.5 meV. The series overshoots the calculated edges by 7 meV at most.

### Valleys and band edges

A valley is a minimum of a band's distance from the gap. Minima with a barrier of under 15 meV between them count as one valley, which is placed at a point of symmetry if it holds one, and its depth is that of its lowest point. These lie within 0.3 eV of their edge. Copies are those that symmetry makes, less any that are joined in that way, and more copies or bands hold more carriers at the same energy. Each band here holds one electron to a cell, since the two spins are counted apart.

| Carriers | k | Depth (eV) | Copies | Bands |
| --- | --- | --- | --- | --- |
| holes | (0, 0, 0) | 0.000 | 1 | 1 |
| holes | (0.5, 0, 0.5) | 0.014 | 1 | 1 |
| holes | (0.5, 0, 0) | 0.071 | 1 | 1 |
| holes | (−0.167, 0.125, 0.333) | 0.187 | 2 | 1 |
| holes | (0.024, −0.264, −0.208) | 0.205 | 2 | 1 |
| holes | (0.5, 0, 0.5) | 0.233 | 1 | 1 |
| holes | (0.5, 0.5, 0.5) | 0.281 | 1 | 1 |
| electrons | (0.369, 0.458, 0.292) | 0.000 | 2 | 1 |
| electrons | (0.5, 0.5, 0.5) | 0.169 | 1 | 1 |

The highest valence band is 0.35 eV wide among the calculated points, and the lowest conduction band 0.68 eV.

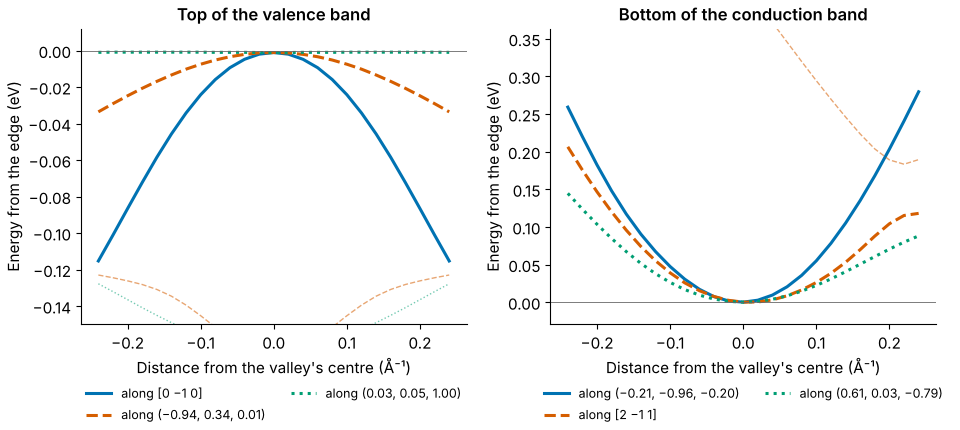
The interpolated bands of Mn2NiHgO6 (F1) near each edge, in r²SCAN+U, along the three principal axes of that side's conductivity. Thick lines are the band at the edge, and thin ones any of the next three that come into view. The two panels have their own scales.

The band at the holes' edge, in eV from that edge, through k = (0, 0, 0):

| Distance (Å⁻¹) | Along [0 −1 0] | Along (−0.94, 0.34, 0.01) | Along (0.03, 0.05, 1.00) |
| --- | --- | --- | --- |
| −0.24 | −0.1153 | −0.0336 | −0.0010 |
| −0.22 | −0.1011 | −0.0291 | −0.0009 |
| −0.20 | −0.0866 | −0.0248 | −0.0009 |
| −0.18 | −0.0723 | −0.0207 | −0.0009 |
| −0.16 | −0.0585 | −0.0169 | −0.0009 |
| −0.14 | −0.0457 | −0.0134 | −0.0009 |
| −0.12 | −0.0342 | −0.0102 | −0.0009 |
| −0.10 | −0.0242 | −0.0075 | −0.0009 |
| −0.08 | −0.0159 | −0.0052 | −0.0010 |
| −0.06 | −0.0094 | −0.0034 | −0.0010 |
| −0.04 | −0.0048 | −0.0021 | −0.0010 |
| −0.02 | −0.0020 | −0.0013 | −0.0011 |
| 0.00 | −0.0011 | −0.0011 | −0.0011 |
| 0.02 | −0.0020 | −0.0013 | −0.0011 |
| 0.04 | −0.0048 | −0.0021 | −0.0010 |
| 0.06 | −0.0094 | −0.0034 | −0.0010 |
| 0.08 | −0.0159 | −0.0052 | −0.0010 |
| 0.10 | −0.0242 | −0.0075 | −0.0009 |
| 0.12 | −0.0342 | −0.0102 | −0.0009 |
| 0.14 | −0.0457 | −0.0134 | −0.0009 |
| 0.16 | −0.0585 | −0.0169 | −0.0009 |
| 0.18 | −0.0723 | −0.0207 | −0.0009 |
| 0.20 | −0.0866 | −0.0248 | −0.0009 |
| 0.22 | −0.1011 | −0.0291 | −0.0009 |
| 0.24 | −0.1153 | −0.0336 | −0.0010 |

Its rise is its mean move away from the gap at ±0.04 Å⁻¹, and a parabola has m/mₑ = 3.81 eV Å² × k² over that rise. These masses are the fitted series' at this one point, and the next section's average over all the warm carriers. A rise that is smaller than the fit's miss of 1.5 meV gives only a rough one.

| Along | Rise (meV) | Mass (mₑ) |
| --- | --- | --- |
| [0 −1 0] | 3.70 | 1.6 |
| (−0.94, 0.34, 0.01) | 1.00 | 6.1 |
| (0.03, 0.05, 1.00) | −0.10 | flat |

The band at the electrons' edge, in eV from that edge, through k = (0.369, 0.458, 0.292):

| Distance (Å⁻¹) | Along (−0.21, −0.96, −0.20) | Along [2 −1 1] | Along (0.61, 0.03, −0.79) |
| --- | --- | --- | --- |
| −0.24 | 0.2591 | 0.2064 | 0.1446 |
| −0.22 | 0.2199 | 0.1755 | 0.1235 |
| −0.20 | 0.1823 | 0.1466 | 0.1035 |
| −0.18 | 0.1478 | 0.1200 | 0.0846 |
| −0.16 | 0.1171 | 0.0957 | 0.0672 |
| −0.14 | 0.0904 | 0.0740 | 0.0515 |
| −0.12 | 0.0673 | 0.0551 | 0.0379 |
| −0.10 | 0.0474 | 0.0390 | 0.0263 |
| −0.08 | 0.0306 | 0.0257 | 0.0168 |
| −0.06 | 0.0172 | 0.0153 | 0.0094 |
| −0.04 | 0.0074 | 0.0076 | 0.0042 |
| −0.02 | 0.0017 | 0.0025 | 0.0011 |
| 0.00 | 0.0001 | 0.0001 | 0.0001 |
| 0.02 | 0.0027 | 0.0003 | 0.0010 |
| 0.04 | 0.0095 | 0.0031 | 0.0039 |
| 0.06 | 0.0205 | 0.0085 | 0.0085 |
| 0.08 | 0.0357 | 0.0163 | 0.0147 |
| 0.10 | 0.0550 | 0.0262 | 0.0223 |
| 0.12 | 0.0782 | 0.0384 | 0.0309 |
| 0.14 | 0.1050 | 0.0530 | 0.0405 |
| 0.16 | 0.1350 | 0.0698 | 0.0505 |
| 0.18 | 0.1679 | 0.0878 | 0.0606 |
| 0.20 | 0.2033 | 0.1042 | 0.0705 |
| 0.22 | 0.2407 | 0.1152 | 0.0798 |
| 0.24 | 0.2795 | 0.1180 | 0.0881 |

Its rises and masses are found in the same way.

| Along | Rise (meV) | Mass (mₑ) |
| --- | --- | --- |
| (−0.21, −0.96, −0.20) | 8.35 | 0.73 |
| [2 −1 1] | 5.25 | 1.2 |
| (0.61, 0.03, −0.79) | 3.95 | 1.5 |

### Effective masses

The mass that counts for conduction averages over every valley and band that the carriers occupy. With one time τ between collisions, σ = ne²τ/m, so the calculated σ/τ and n give the tensor 1/m without any knowledge of τ.

For holes at 300 K, BoltzTraP2 returned these densities and conductivities, with σ/τ in 10¹⁶ S/(m s):

| Fermi level into the band (eV) | Holes per cm³ | xx | xy | xz | yy | yz | zz |
| --- | --- | --- | --- | --- | --- | --- | --- |
| −0.260 | 1.41×10¹⁶ | 0.0048 | 0.0053 | −0.0004 | 0.0177 | −0.0009 | 0.0017 |
| −0.240 | 3.05×10¹⁶ | 0.0104 | 0.0115 | −0.0008 | 0.0384 | −0.0020 | 0.0038 |
| −0.220 | 6.60×10¹⁶ | 0.0225 | 0.0249 | −0.0016 | 0.0831 | −0.0044 | 0.0081 |
| −0.200 | 1.43×10¹⁷ | 0.0489 | 0.0540 | −0.0036 | 0.1802 | −0.0095 | 0.0177 |
| −0.180 | 3.10×10¹⁷ | 0.1059 | 0.1170 | −0.0077 | 0.3905 | −0.0205 | 0.0383 |
| −0.160 | 6.72×10¹⁷ | 0.2294 | 0.2535 | −0.0168 | 0.8461 | −0.0444 | 0.0829 |
| −0.140 | 1.46×10¹⁸ | 0.4966 | 0.5489 | −0.0363 | 1.8322 | −0.0962 | 0.1797 |
| −0.120 | 3.15×10¹⁸ | 1.0734 | 1.1872 | −0.0786 | 3.9629 | −0.2083 | 0.3889 |
| −0.100 | 6.80×10¹⁸ | 2.3128 | 2.5613 | −0.1695 | 8.5501 | −0.4501 | 0.8405 |
| −0.080 | 1.46×10¹⁹ | 4.9496 | 5.4961 | −0.3638 | 18.3497 | −0.9691 | 1.8098 |
| −0.060 | 3.11×10¹⁹ | 10.4440 | 11.6622 | −0.7719 | 38.9492 | −2.0707 | 3.8684 |
| −0.040 | 6.48×10¹⁹ | 21.4293 | 24.2000 | −1.6008 | 80.8822 | −4.3559 | 8.1460 |

Between those rows, the 1.0×10¹⁷ holes per cm³ of a net doping of 10¹⁷ have this σ/τ, in the same unit:

```
    0.034137     0.037718    -0.002497
    0.037718     0.125895    -0.006610
   -0.002497    -0.006610     0.012339
```

Dividing by ne²/mₑ = 0.2818, also in that unit, gives 1/m in 1/mₑ:

```
    0.12114     0.13385    -0.00886
    0.13385     0.44676    -0.02346
   -0.00886    -0.02346     0.04379
```

Its principal masses are 2.0 along [0 1 0], 14 along (0.94, −0.34, −0.01) and 24 along (0.03, 0.05, 1.00). The conductivity mass of grains side by side is their harmonic mean, 4.90 mₑ. The Fermi level lies 0.209 eV from the edge, inside the gap, where one parabolic band of free electrons would hold 7.65×10¹⁵ per cm³. The density-of-states mass is therefore (1.00×10¹⁷/7.65×10¹⁵)^(2/3) = 5.55 mₑ.

With four different tenths of the k-points left out of the fit, though never the two at the edges, the conductivity mass is 4.907, 4.912, 4.906 and 4.909. Its largest change, 0.0078 mₑ, is taken as the error from the sampling.

For electrons at 300 K, BoltzTraP2 returned these densities and conductivities, with σ/τ in 10¹⁶ S/(m s):

| Fermi level into the band (eV) | Electrons per cm³ | xx | xy | xz | yy | yz | zz |
| --- | --- | --- | --- | --- | --- | --- | --- |
| −0.202 | 1.28×10¹⁶ | 0.0258 | 0.0032 | 0.0050 | 0.0441 | 0.0034 | 0.0236 |
| −0.182 | 2.77×10¹⁶ | 0.0559 | 0.0070 | 0.0108 | 0.0955 | 0.0074 | 0.0510 |
| −0.162 | 6.00×10¹⁶ | 0.1211 | 0.0152 | 0.0235 | 0.2070 | 0.0161 | 0.1106 |
| −0.142 | 1.30×10¹⁷ | 0.2624 | 0.0329 | 0.0509 | 0.4483 | 0.0349 | 0.2395 |
| −0.122 | 2.81×10¹⁷ | 0.5677 | 0.0711 | 0.1102 | 0.9701 | 0.0756 | 0.5183 |
| −0.102 | 6.08×10¹⁷ | 1.2261 | 0.1535 | 0.2380 | 2.0952 | 0.1632 | 1.1191 |
| −0.082 | 1.31×10¹⁸ | 2.6366 | 0.3301 | 0.5122 | 4.5064 | 0.3509 | 2.4056 |
| −0.062 | 2.79×10¹⁸ | 5.6202 | 0.7033 | 1.0935 | 9.6088 | 0.7475 | 5.1233 |
| −0.042 | 5.85×10¹⁸ | 11.7689 | 1.4721 | 2.2973 | 20.1355 | 1.5632 | 10.7093 |
| −0.022 | 1.19×10¹⁹ | 23.8425 | 2.9797 | 4.6837 | 40.8513 | 3.1586 | 21.6195 |
| −0.002 | 2.30×10¹⁹ | 45.7415 | 5.7114 | 9.0874 | 78.5944 | 6.0313 | 41.2099 |
| +0.018 | 4.14×10¹⁹ | 81.3798 | 10.1655 | 16.4533 | 140.5610 | 10.6496 | 72.5397 |
| +0.038 | 6.88×10¹⁹ | 132.8250 | 16.6711 | 27.4880 | 231.4930 | 17.1938 | 116.5400 |

Between those rows, the 1.0×10¹⁷ electrons per cm³ of a net doping of 10¹⁷ have this σ/τ, in the same unit:

```
    0.2018     0.0253     0.0392
    0.0253     0.3448     0.0269
    0.0392     0.0269     0.1843
```

Dividing by ne²/mₑ = 0.2818, also in that unit, gives 1/m in 1/mₑ:

```
    0.716     0.090     0.139
    0.090     1.224     0.095
    0.139     0.095     0.654
```

Its principal masses are 0.79 along (0.21, 0.96, 0.20), 1.3 along [2 −1 1] and 1.8 along (−0.61, −0.03, 0.79). The conductivity mass of grains side by side is their harmonic mean, 1.16 mₑ. The Fermi level lies 0.149 eV from the edge, inside the gap, where one parabolic band of free electrons would hold 7.98×10¹⁶ per cm³. The density-of-states mass is therefore (1.00×10¹⁷/7.98×10¹⁶)^(2/3) = 1.16 mₑ.

With four different tenths of the k-points left out of the fit, though never the two at the edges, the conductivity mass is 1.156, 1.155, 1.156 and 1.155. Its largest change, 0.0014 mₑ, is taken as the error from the sampling. BoltzTraP2's four fits and sums, for both carriers, took 27 s on 4 CPUs (AMD EPYC).

Hotter carriers reach further from the edge, where a band is no longer a parabola and other valleys begin:

| Carriers | T (K) | Lightest | Middle | Heaviest | Conductivity mass | Density-of-states mass |
| --- | --- | --- | --- | --- | --- | --- |
| holes | 300 | 2.02 | 13.7 | 23.6 | 4.90 | 5.55 |
| holes | 600 | 2.92 | 18.6 | 22.0 | 6.80 | 5.72 |
| holes | 900 | 4.23 | 20.1 | 24.8 | 9.19 | 5.90 |
| electrons | 300 | 0.792 | 1.27 | 1.84 | 1.16 | 1.16 |
| electrons | 600 | 0.859 | 1.43 | 2.33 | 1.31 | 1.22 |
| electrons | 900 | 0.970 | 1.63 | 2.84 | 1.50 | 1.27 |

### The undoped crystal

A band holds carriers as N = 2(m kT/2πħ²)^(3/2) levels at its edge would, with m the density-of-states mass above. Heat then excites nᵢ = √(N_c N_v) exp(−E_g/2kT) of each kind. The gap is 1.532 eV, as these bands have it, and is kept at its value for atoms at rest.

| T (K) | N_c (per cm³) | N_v (per cm³) | E_g/2kT | nᵢ (per cm³) | Fermi level above the valence top (eV) |
| --- | --- | --- | --- | --- | --- |
| 300 | 3.15×10¹⁹ | 3.28×10²⁰ | 29.63 | 1.38×10⁷ | 0.796 |
| 600 | 9.55×10¹⁹ | 9.71×10²⁰ | 14.81 | 1.12×10¹⁴ | 0.826 |
| 900 | 1.87×10²⁰ | 1.87×10²¹ | 9.88 | 3.04×10¹⁶ | 0.855 |

### The Hall effect

With one kind of carrier alone, a Hall measurement gives n/r in place of the carriers' density n. With one time between collisions, the factor r is 1 for a single parabolic band, and departs from it where bands are warped or where light and heavy carriers conduct together. The sums were taken on a mesh of 105×99×63. For each carrier, S is the sum of v²(−∂f/∂E) along an axis, in 1/mₑ, and A is that of the slopes times the band's curvature in the plane of two axes, in 1/mₑ². For a field along axis 3, r₃ = A₁₂/(S₁S₂), and likewise for the others. None is given where the carriers would have to move along an axis with a mass over 3, since they would hop. A time that changes with energy would raise r. The fit and these sums took 43 s on 16 CPUs (AMD EPYC).

For electrons, axes 1, 2 and 3 lie along (−0.21, −0.96, −0.20), [2 −1 1] and (0.61, 0.03, −0.79).

| T (K) | Per cm³ | S₁ | S₂ | S₃ | A₂₃ | A₁₃ | A₁₂ | r₁ | r₂ | r₃ |
| --- | --- | --- | --- | --- | --- | --- | --- | --- | --- | --- |
| 300 | 10¹⁷ | 1.263 | 0.7889 | 0.5421 | 0.4139 | 0.6900 | 0.9880 | 0.97 | 1.01 | 0.99 |
| 300 | 10¹⁹ | 1.257 | 0.7846 | 0.5351 | 0.4048 | 0.6783 | 0.9775 | 0.96 | 1.01 | 0.99 |
| 300 | 10²⁰ | 1.216 | 0.7417 | 0.4753 | 0.3250 | 0.5822 | 0.8849 | 0.92 | 1.01 | 0.98 |
| 600 | 10¹⁷ | 1.164 | 0.6982 | 0.4300 | 0.2737 | 0.5079 | 0.8060 | 0.91 | 1.02 | 0.99 |
| 600 | 10¹⁹ | 1.160 | 0.6951 | 0.4262 | 0.2689 | 0.5017 | 0.7998 | 0.91 | 1.02 | 0.99 |
| 600 | 10²⁰ | 1.131 | 0.6685 | 0.3946 | 0.2300 | 0.4503 | 0.7477 | 0.87 | 1.01 | 0.99 |
| 900 | 10¹⁷ | 1.030 | 0.6135 | 0.3547 | 0.1945 | 0.3764 | 0.6555 | 0.90 | 1.03 | 1.04 |
| 900 | 10¹⁹ | 1.027 | 0.6113 | 0.3526 | 0.1922 | 0.3728 | 0.6516 | 0.89 | 1.03 | 1.04 |
| 900 | 10²⁰ | 0.9983 | 0.5925 | 0.3348 | 0.1730 | 0.3421 | 0.6174 | 0.87 | 1.03 | 1.04 |

### Limits

A mass's error bar is its largest change when a tenth of the k-points is left out of the fit. That covers the sampling alone, and not the functional or the model. Any open shell's filling is the one in which the run settled, and wasn't compared with others. No Boltzmann mobility is given. Moments that heat has disordered would scatter the carriers and change their bands, which this calculation leaves out. Whether the crystal can be doped is a question for its defects.

## Thermoelectric transport in Mn2NiHgO6 (F1)

The bands are VASP's, in r²SCAN, with a Hubbard U where the polymorph has one.

The values are those of state F1-1, which stands for the polymorph. The bands, and any rates of scattering, are those of the calculation of the carriers.

### From the bands alone

The Seebeck coefficient S is the mean entropy that a carrier takes with it, over its charge. It depends on how the time between collisions changes with energy, and not on its size, so with few carriers, all of one kind, the bands nearly settle it. Rigid bands are filled to each doping. Two simple models show how much it hangs on the scattering: one time for all carriers, and a rate in proportion to the density of states, as sound waves give. σ/τ is the conductivity for each second of that one time. A mean S is tr(σS)/tr σ, in which each direction counts by its conductivity, so off-diagonal terms can put it outside the three entries shown. The second model's rate can turn the sign of S, which is that model's doing and no prediction. Where heat excites about as many carriers as the doping gives, electrons and holes cancel in S, which then hangs on the gap and on the ratio of their times.

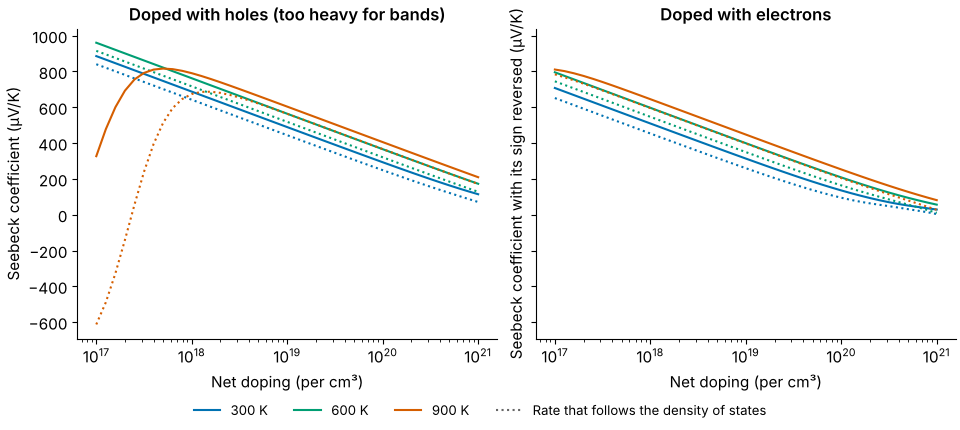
The Seebeck coefficient of Mn2NiHgO6 (F1) from its bands alone, for grains side by side. Solid lines give every carrier the same time between collisions, and dotted ones a rate of scattering in proportion to the density of states. Where the carriers are too heavy for bands, the values are only formal.

With holes, which are too heavy for band transport, so that these are formal values, BoltzTraP2's sums give the following, with S in μV/K:

| T (K) | Net doping per cm³ | Fermi level into the band (eV) | S xx | S yy | S zz | Mean S | Mean S in the second model | σ/τ (S/(m s)) |
| --- | --- | --- | --- | --- | --- | --- | --- | --- |
| 300 | 10¹⁷ | −0.209 | +851 | +890 | +942 | +886 | +841 | 5.75×10¹⁴ |
| 300 | 3×10¹⁷ | −0.181 | +756 | +795 | +847 | +791 | +746 | 1.72×10¹⁵ |
| 300 | 10¹⁸ | −0.150 | +652 | +692 | +743 | +688 | +642 | 5.74×10¹⁵ |
| 300 | 3×10¹⁸ | −0.121 | +558 | +597 | +649 | +593 | +548 | 1.72×10¹⁶ |
| 300 | 10¹⁹ | −0.090 | +454 | +494 | +545 | +489 | +444 | 5.74×10¹⁶ |
| 300 | 3×10¹⁹ | −0.061 | +361 | +399 | +450 | +395 | +350 | 1.71×10¹⁷ |
| 300 | 10²⁰ | −0.028 | +260 | +297 | +347 | +293 | +249 | 5.65×10¹⁷ |
| 300 | 3×10²⁰ | +0.007 | +175 | +208 | +253 | +203 | +160 | 1.64×10¹⁸ |
| 300 | 10²¹ | +0.057 | +117 | +117 | +161 | +114 | +71 | 4.91×10¹⁸ |
| 600 | 10¹⁷ | −0.475 | +979 | +955 | +1015 | +961 | +915 | 4.15×10¹⁴ |
| 600 | 3×10¹⁷ | −0.418 | +884 | +860 | +920 | +866 | +821 | 1.24×10¹⁵ |
| 600 | 10¹⁸ | −0.356 | +781 | +757 | +816 | +762 | +717 | 4.15×10¹⁵ |
| 600 | 3×10¹⁸ | −0.299 | +686 | +662 | +722 | +668 | +622 | 1.24×10¹⁶ |
| 600 | 10¹⁹ | −0.236 | +583 | +558 | +618 | +564 | +519 | 4.14×10¹⁶ |
| 600 | 3×10¹⁹ | −0.179 | +488 | +464 | +523 | +469 | +424 | 1.24×10¹⁷ |
| 600 | 10²⁰ | −0.116 | +387 | +360 | +420 | +366 | +321 | 4.09×10¹⁷ |
| 600 | 3×10²⁰ | −0.055 | +297 | +266 | +325 | +273 | +227 | 1.20×10¹⁸ |
| 600 | 10²¹ | +0.019 | +209 | +163 | +223 | +173 | +128 | 3.63×10¹⁸ |
| 900 | 10¹⁷ | −0.757 | +103 | +371 | +155 | +327 | −613 | 4.94×10¹⁴ |
| 900 | 3×10¹⁷ | −0.677 | +739 | +778 | +768 | +785 | +200 | 9.87×10¹⁴ |
| 900 | 10¹⁸ | −0.584 | +820 | +777 | +832 | +791 | +674 | 3.09×10¹⁵ |
| 900 | 3×10¹⁸ | −0.499 | +744 | +692 | +754 | +706 | +658 | 9.20×10¹⁵ |
| 900 | 10¹⁹ | −0.406 | +642 | +590 | +652 | +604 | +564 | 3.06×10¹⁶ |
| 900 | 3×10¹⁹ | −0.320 | +548 | +495 | +558 | +509 | +470 | 9.17×10¹⁶ |
| 900 | 10²⁰ | −0.226 | +445 | +391 | +454 | +406 | +367 | 3.03×10¹⁷ |
| 900 | 3×10²⁰ | −0.138 | +352 | +296 | +359 | +312 | +273 | 8.92×10¹⁷ |
| 900 | 10²¹ | −0.035 | +253 | +192 | +256 | +210 | +172 | 2.77×10¹⁸ |

With four different tenths of the k-points left out of the fit, the mean S at 300 K and 10¹⁹ holes per cm³ is +489.2, +489.1, +489.5 and +489.3.

With electrons, BoltzTraP2's sums give the following, with S in μV/K:

| T (K) | Net doping per cm³ | Fermi level into the band (eV) | S xx | S yy | S zz | Mean S | Mean S in the second model | σ/τ (S/(m s)) |
| --- | --- | --- | --- | --- | --- | --- | --- | --- |
| 300 | 10¹⁷ | −0.149 | −707 | −713 | −698 | −708 | −652 | 2.44×10¹⁵ |
| 300 | 3×10¹⁷ | −0.120 | −612 | −618 | −603 | −613 | −557 | 7.31×10¹⁵ |
| 300 | 10¹⁸ | −0.089 | −509 | −515 | −499 | −510 | −454 | 2.43×10¹⁶ |
| 300 | 3×10¹⁸ | −0.060 | −415 | −421 | −405 | −416 | −360 | 7.29×10¹⁶ |
| 300 | 10¹⁹ | −0.027 | −313 | −319 | −303 | −314 | −260 | 2.42×10¹⁷ |
| 300 | 3×10¹⁹ | +0.007 | −223 | −230 | −213 | −224 | −174 | 7.17×10¹⁷ |
| 300 | 10²⁰ | +0.055 | −134 | −142 | −122 | −136 | −95 | 2.28×10¹⁸ |
| 300 | 3×10²⁰ | +0.126 | −71 | −77 | −60 | −72 | −50 | 6.13×10¹⁸ |
| 300 | 10²¹ | +0.281 | −33 | −25 | −32 | −29 | −4 | 1.65×10¹⁹ |
| 600 | 10¹⁷ | −0.355 | −795 | −801 | −781 | −796 | −745 | 2.15×10¹⁵ |
| 600 | 3×10¹⁷ | −0.298 | −701 | −706 | −687 | −701 | −650 | 6.46×10¹⁵ |
| 600 | 10¹⁸ | −0.236 | −597 | −602 | −583 | −597 | −547 | 2.15×10¹⁶ |
| 600 | 3×10¹⁸ | −0.178 | −503 | −508 | −488 | −503 | −452 | 6.45×10¹⁶ |
| 600 | 10¹⁹ | −0.115 | −399 | −405 | −385 | −400 | −350 | 2.14×10¹⁷ |
| 600 | 3×10¹⁹ | −0.055 | −307 | −312 | −292 | −307 | −258 | 6.37×10¹⁷ |
| 600 | 10²⁰ | +0.020 | −209 | −212 | −195 | −208 | −164 | 2.06×10¹⁸ |
| 600 | 3×10²⁰ | +0.109 | −130 | −128 | −118 | −127 | −89 | 5.73×10¹⁸ |
| 600 | 10²¹ | +0.265 | −64 | −49 | −64 | −56 | −10 | 1.52×10¹⁹ |
| 900 | 10¹⁷ | −0.578 | −821 | −804 | −809 | −811 | −784 | 2.06×10¹⁵ |
| 900 | 3×10¹⁷ | −0.498 | −749 | −745 | −737 | −745 | −698 | 5.70×10¹⁵ |
| 900 | 10¹⁸ | −0.406 | −648 | −646 | −637 | −645 | −596 | 1.88×10¹⁶ |
| 900 | 3×10¹⁸ | −0.320 | −554 | −552 | −542 | −551 | −501 | 5.62×10¹⁶ |
| 900 | 10¹⁹ | −0.226 | −451 | −449 | −439 | −448 | −398 | 1.87×10¹⁷ |
| 900 | 3×10¹⁹ | −0.138 | −357 | −355 | −345 | −354 | −304 | 5.57×10¹⁷ |
| 900 | 10²⁰ | −0.036 | −257 | −253 | −246 | −253 | −205 | 1.81×10¹⁸ |
| 900 | 3×10²⁰ | +0.074 | −171 | −163 | −162 | −166 | −118 | 5.05×10¹⁸ |
| 900 | 10²¹ | +0.237 | −89 | −74 | −90 | −81 | −27 | 1.32×10¹⁹ |

With four different tenths of the k-points left out of the fit, the mean S at 300 K and 10¹⁹ electrons per cm³ is −313.9, −313.5, −313.6 and −314.2.

### Limits

The error bar on a Seebeck coefficient from the bands alone is its largest change when a tenth of the k-points is left out of the fit. That covers the sampling alone, and not the functional or the model. U − J is 1.8 eV on Mn d, as fixed by matching HSE06's moment in this compound; 3.2 eV on Ni d, as fixed by matching HSE06's moment in this compound. The moments were started opposed, as in the lowest of the calculated orders, and the cell ended with 12.0 μB. That state is kept at every temperature. That parts the two spins' edges by 70 meV for holes and 644 meV for electrons. Once heat disorders the moments both spins would count alike, which can double a band's effective density of states and add up to (k/e) ln 2 to the size of its Seebeck coefficient. Any open shell's filling is the one in which the run settled, and wasn't compared with others. No power factor is given. Moments that heat has disordered would scatter the carriers and change their bands, which this calculation leaves out. The holes are so heavy that they may hop, and the Seebeck coefficient of a band then doesn't apply. The bands are taken as rigid, and as they are at 0 K. Whether the crystal can be doped so far, or survives these temperatures, isn't decided here.
